# Simulated properties of Mn3VSb3O13, polymorph F3 (part 2 of 2)

The nominal charges in Mn3VSb3O13 are Mn +2, V +5, Sb +5 and O -2. A structure search gave the polymorphs and their orderings their names. “The learned potential” is the interatomic potential of that search. PET-MAD and PET-OMat are open learned potentials, and are named wherever they're used. These logs supplement a report on the compound, whose other calculations supply the inputs that aren't derived here.

F3-1, one ordering of polymorph F3, as relaxed in r²SCAN+rVV10 with no U, in fractional coordinates:
P1; a 4.913, b 5.240, c 9.427, α 79.8, β 78.3, γ 87.5
Mn 0.004 0.041 0.452
Mn 0.109 0.604 0.259
Mn 0.884 0.408 0.823
V 0.637 0.300 0.198
Sb 0.782 0.873 0.033
Sb 0.469 0.505 0.542
Sb 0.415 0.946 0.737
O 0.620 0.220 0.009
O 0.465 0.665 0.149
O 0.672 0.769 0.858
O 0.654 0.267 0.689
O 0.313 0.226 0.293
O 0.765 0.406 0.379
O 0.231 0.184 0.591
O 0.223 0.630 0.721
O 0.860 0.987 0.215
O 0.122 0.044 0.894
O 0.970 0.540 0.090
O 0.668 0.817 0.563
O 0.213 0.690 0.426
Mn has 5 O at 1.85–2.28 Å (uncounted ones from 2.32); V has 6 O at 1.68–2.10 Å; Sb has 6 O at 1.95–2.05 Å.
By those neighbours, the Mn polyhedra share corners and edges with one another and form isolated groups and chains; no two V share an anion; the Sb polyhedra share corners and edges with one another and form sheets. All the bonds between cations and anions together form a three-dimensional network.

A calculation below may use another cell or other axes, or relax the structure again.

## Surface energies, cleavage and equilibrium shape of Mn₃VSb₃O₁₃, polymorph F3

### Set-up

The slabs are cut from polymorph F3, in its state F3-1, as DFT relaxed it. Some spins start up and the others down, in an order that need not be the lowest. No other order or filling of the orbitals was tried in the slabs. U is 2.2 eV on V and 1.7 eV on Mn, as calculated for this crystal. The crystal's cell and atoms were relaxed without U, and are kept. Miller indices refer to the conventional P1 cell with a = 4.913, b = 5.240 and c = 9.427 Å, α = 79.8°, β = 78.3° and γ = 87.5°.

A face's energy γ is what it costs to make a unit of its area, found from a slab with two faces: γ = (E_slab − N e_crystal)/2A, where the slab has N atoms and A is the area of one side. It sets which faces a crystal shows, where it cleaves, and how much small particles or thin films pay for their surface.

The many faces and cuts are ranked first in PET-OMat, an open machine-learned potential trained on PBE and PBE+U, with the D3 dispersion correction added. D3 alone treats Mn as Cu. The faces tried are the lattice's densest planes and those whose planes of atoms lie furthest apart. Each is cut between every two planes of atoms, through a plane whose atoms can be shared between the two sides, and along the path that breaks the weakest bonds, which needn't be flat. Every slab has the crystal's own composition. The lowest cuts are relaxed with their middle held, first in their own symmetry and then after a random shake of 0.1 Å.

### The ranking in PET-OMat

| Face | Spacing of lattice planes (Å) | Widest empty space between planes of atoms (Å) | Faces of its kind, with their opposites |
| --- | --- | --- | --- |
| (001) | 9.09 | 1.05 | 2 |
| (010) | 5.16 | 0.72 | 2 |
| (011) | 4.86 | 0.58 | 2 |
| (100) | 4.81 | 0.72 | 2 |
| (101) | 4.65 | 0.53 | 2 |
| (0 1 −1) | 4.19 | 0.75 | 2 |
| (1 0 −1) | 3.94 | 0.48 | 2 |
| (012) | 3.74 | 0.48 | 2 |
| (102) | 3.69 | 0.51 | 2 |
| (111) | 3.63 | 0.61 | 2 |
| (1 −1 0) | 3.50 | 0.87 | 2 |
| (034) | 1.50 | 0.80 | 2 |

For the cuts that were relaxed the program returned the following, with energies in J/m². Each relaxation has at most 90 steps, and a shake is kept only if it gains over 0.02 J/m² and 4%. A result is rejected if an atom moves over 3 Å, atoms come too close, the slab swells by 2.4 Å or its surface energy falls below −0.03 J/m², which may also drop a real reconstruction. Broken bonds are counted for one surface cell, whose area is given. A bond's cutoff is put in the widest gap among that pair's distances in the crystal, between 1.15 and 1.4 times the shortest, which gives 2.44 Å for Mn–O, 2.48 Å for Sb–O and 2.23 Å for V–O.

| Face | Atoms | Area (Å²) | Like sides | Broken bonds | Largest move (Å) | As cut | Relaxed | Shaken |
| --- | --- | --- | --- | --- | --- | --- | --- | --- |
| (001) | 40 | 25.7 | no | 2 Sb–O, 1 Mn–O | 0.53 | 1.566 | 0.998 | 0.998 |
| (102) | 80 | 63.4 | no | 2 Sb–O, 4 Mn–O, 1 V–O | 0.53 | 1.479 | 1.056 | 1.056 |
| (1 0 −1) | 80 | 59.3 | no | 5 Mn–O, 2 Sb–O | 0.66 | 1.543 | 1.093 | 1.093 |
| (1 0 −1) | 80 | 59.3 | no | 5 Mn–O, 1 V–O, 3 Sb–O | 2.23 | 2.077 | 1.105 | 1.105 |
| (101) | 60 | 50.3 | no | 6 Mn–O, 1 Sb–O | 1.76 | 1.720 | 1.130 | 1.130 |
| (111) | 160 | 128.8 | no | 8 Sb–O, 8 Mn–O, 2 V–O | 2.14 | 1.709 | 1.131 | 1.131 |
| (111) | 80 | 64.4 | no | 4 Sb–O, 4 Mn–O, 1 V–O | 2.14 | 1.709 | 1.131 | 1.131 |
| (102) | 160 | 126.7 | no | 4 Sb–O, 9 Mn–O, 2 V–O | 2.16 | 1.625 | 1.139 | 1.131 |
| (102) | 160 | 126.7 | no | 3 V–O, 7 Mn–O, 5 Sb–O | 0.94 | 1.703 | 1.141 | 1.141 |
| (001) | 80 | 51.4 | no | 6 Mn–O, 1 Sb–O, 1 V–O | 1.69 | 1.816 | 1.143 | 1.143 |
| (011) | 60 | 48.1 | no | 4 Mn–O, 4 Sb–O | 0.51 | 1.770 | 1.148 | 1.148 |
| (102) | 160 | 126.7 | no | 4 Sb–O, 9 Mn–O, 2 V–O | 0.69 | 1.609 | 1.156 | 1.156 |
| (1 0 −1) | 80 | 59.3 | no | 2 Sb–O, 1 V–O, 3 Mn–O | 1.01 | 1.674 | 1.158 | 1.158 |
| (0 1 −1) | 80 | 55.8 | no | 5 Mn–O, 4 Sb–O | 0.88 | 1.761 | 1.158 | 1.158 |
| (0 1 −1) | 80 | 55.8 | no | 4 Sb–O, 5 Mn–O | 1.12 | 1.968 | 1.160 | 1.160 |
| (111) | 80 | 64.4 | no | 3 Mn–O, 4 Sb–O, 2 V–O | 2.43 | 1.760 | 1.166 | 1.166 |
| (1 −1 0) | 160 | 133.5 | no | 10 Mn–O, 2 V–O, 10 Sb–O | 0.85 | 1.707 | 1.168 | 1.168 |
| (1 −1 0) | 80 | 66.8 | no | 5 Mn–O, 1 V–O, 5 Sb–O | 0.85 | 1.707 | 1.168 | 1.168 |
| (111) | 80 | 64.4 | no | 5 Mn–O, 5 Sb–O | 0.84 | 1.669 | 1.177 | 1.177 |
| (010) | 60 | 45.3 | no | 4 Sb–O, 3 Mn–O | 0.79 | 1.820 | 1.181 | 1.181 |
| (012) | 80 | 62.5 | no | 4 Mn–O, 4 Sb–O, 1 V–O | 0.72 | 1.833 | 1.183 | 1.183 |
| (1 −1 0) | 80 | 66.8 | no | 5 Sb–O, 5 Mn–O, 1 V–O | 0.59 | 1.709 | 1.196 | 1.196 |
| (001) | 80 | 51.4 | no | 6 Mn–O, 1 Sb–O, 1 V–O | 0.66 | 1.817 | 1.199 | 1.199 |
| (101) | 120 | 100.6 | no | 12 Mn–O, 2 Sb–O | 1.63 | 1.794 | 1.203 | 1.203 |
| (001) | 40 | 25.7 | no | 3 Mn–O, 1 V–O | 0.88 | 1.745 | 1.217 | 1.217 |
| (1 0 −1) | 160 | 118.7 | no | 4 Sb–O, 7 Mn–O, 2 V–O | 1.30 | 1.798 | 1.243 | 1.218 |
| (010) | 60 | 45.3 | no | 3 Sb–O, 3 Mn–O, 1 V–O | 0.76 | 1.838 | 1.243 | 1.243 |
| (012) | 160 | 124.9 | no | 9 Sb–O, 9 Mn–O, 1 V–O | 0.79 | 1.950 | 1.244 | 1.244 |
| (100) | 60 | 48.6 | no | 7 Mn–O, 1 Sb–O | 2.28 | 2.159 | 1.244 | 1.244 |
| (012) | 160 | 124.9 | no | 9 Sb–O, 9 Mn–O, 1 V–O | 0.64 | 1.949 | 1.249 | 1.249 |
| (0 1 −1) | 80 | 55.8 | no | 4 Sb–O, 5 Mn–O | 0.71 | 1.867 | 1.249 | 1.249 |
| (011) | 120 | 96.3 | no | 1 V–O, 7 Mn–O, 7 Sb–O | 0.59 | 1.816 | 1.267 | 1.267 |
| (1 0 −1) | 160 | 118.7 | no | 4 Sb–O, 7 Mn–O, 2 V–O | 1.31 | 1.818 | 1.275 | 1.266 |
| (1 −1 0) | 80 | 66.8 | no | 5 Sb–O, 4 Mn–O, 1 V–O | 0.59 | 1.731 | 1.278 | 1.278 |
| (100) | 120 | 97.2 | no | 6 Sb–O, 9 Mn–O | 2.35 | 1.916 | 1.279 | 1.279 |
| (101) | 120 | 100.6 | no | 12 Mn–O, 2 Sb–O | 1.63 | 1.817 | 1.279 | 1.276 |
| (011) | 120 | 96.3 | no | 1 V–O, 7 Mn–O, 7 Sb–O | 0.54 | 1.821 | 1.282 | 1.282 |
| (012) | 80 | 62.5 | no | 1 V–O, 3 Mn–O, 5 Sb–O | 0.78 | 1.931 | 1.282 | 1.282 |
| (100) | 120 | 97.2 | no | 6 Sb–O, 9 Mn–O | 2.47 | 1.925 | 1.295 | 1.295 |
| (0 1 −1) | 160 | 111.7 | no | 10 Mn–O, 6 Sb–O, 4 V–O | 0.80 | 1.855 | 1.322 | 1.322 |
| (0 1 −1) | 80 | 55.8 | no | 5 Mn–O, 3 Sb–O, 2 V–O | 0.80 | 1.855 | 1.322 | 1.322 |
| (010) | 120 | 90.7 | no | 7 Mn–O, 6 Sb–O, 2 V–O | 0.84 | 2.019 | 1.325 | 1.325 |
| (101) | 60 | 50.3 | no | 6 Mn–O, 1 Sb–O | 0.59 | 1.923 | 1.365 | 1.365 |
| (010) | 120 | 90.7 | no | 7 Mn–O, 6 Sb–O, 2 V–O | 0.62 | 2.017 | 1.389 | 1.389 |
| (100) | 60 | 48.6 | no | 6 Mn–O, 1 Sb–O | 1.06 | 2.112 | 1.394 | 1.394 |
| (011) | 60 | 48.1 | no | 3 Sb–O, 3 Mn–O, 1 V–O | 0.46 | 1.872 | 1.409 | 1.395 |
| (034) | 120 | 155.8 | no | 1 V–O, 11 Mn–O, 13 Sb–O | 0.76 | 1.869 | 1.418 | 1.418 |
| (011) | 60 | 48.1 | no | 2 Sb–O, 4 Mn–O, 3 V–O | 1.99 | 2.157 | 1.427 | 1.425 |
| (012) | 80 | 62.5 | no | 2 V–O, 4 Sb–O, 2 Mn–O | 0.74 | 2.101 | 1.448 | 1.448 |
| (034) | 120 | 155.8 | no | 4 V–O, 9 Sb–O, 9 Mn–O | 0.83 | 1.991 | 1.515 | 1.515 |
| (011) | 60 | 48.1 | no | 2 Sb–O, 2 Mn–O, 2 V–O | 0.92 | 2.047 | 1.515 | 1.515 |
| (034) | 120 | 155.8 | no | 14 Sb–O, 13 Mn–O | 0.87 | 2.006 | 1.568 | 1.568 |
| (010) | 60 | 45.3 | no | 2 Sb–O, 4 Mn–O, 3 V–O | 0.67 | 2.149 | 1.592 | 1.592 |
| (012) | 80 | 62.5 | no | 4 Sb–O, 5 Mn–O, 3 V–O | 0.81 | 2.323 | 1.714 | 1.714 |
| (034) | 120 | 155.8 | no | 8 Sb–O, 13 Mn–O, 9 V–O | 0.92 | 2.271 | 1.919 | 1.919 |

A face's best cut is its lowest, though a tie within 5% goes to one with like sides, and then to the one with fewest atoms. The whole ranking took 10 minutes on a machine with 16 CPU cores.

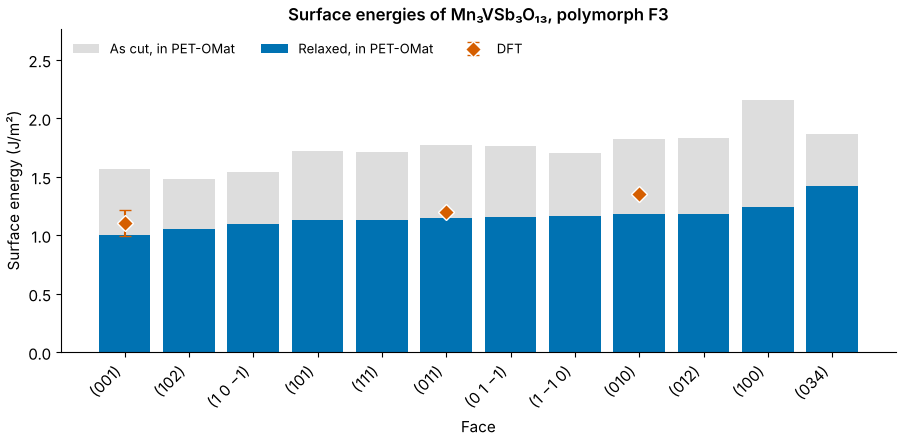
The energy of each face's best cut, before and after relaxing in PET-OMat, and in DFT for the faces that were run there, with their numerical errors where those are larger than the markers.

### The equilibrium shape

By Wulff's construction, the shape of least surface energy for its volume has each face at a distance from the centre in proportion to its γ. A face whose plane lies outside the others' doesn't appear. Where a slab's sides differ, both get their mean energy.

| Face | γ (J/m²) | Share of the area |
| --- | --- | --- |
| (001) | 0.998 | 17% |
| (102) | 1.056 | 12% |
| (1 0 −1) | 1.093 | 15% |
| (101) | 1.130 | 5% |
| (111) | 1.131 | 12% |
| (011) | 1.148 | 8% |
| (0 1 −1) | 1.158 | 10% |
| (1 −1 0) | 1.168 | 10% |
| (010) | 1.181 | 5% |
| (012) | 1.183 | 5% |
| (100) | 1.244 | under 1% |
| (034) | 1.418 | none |

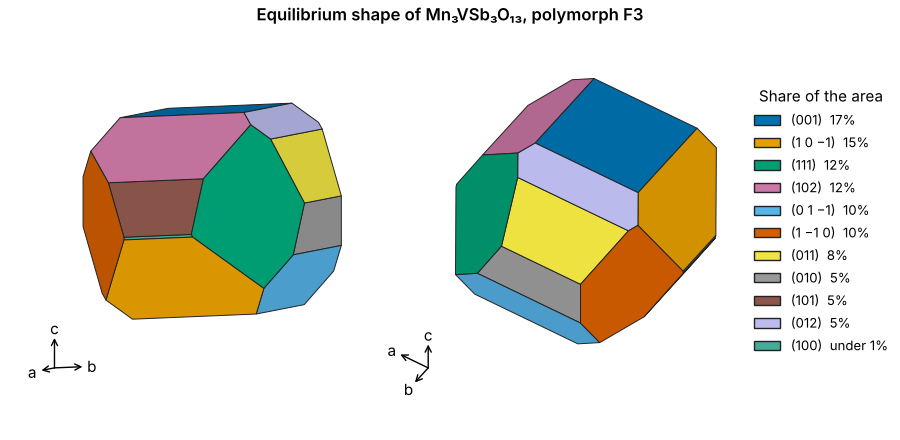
The equilibrium shape by Wulff's construction from PET-OMat's surface energies, seen from two directions. Faces that symmetry makes equal share a colour with their opposites, and the arrows are the cell's edges.

The mean over the area is Σ share × γ = 1.108 J/m², and the faces' spread about it is 6% of that. With the distances in units of γ, the shape has an area of 19.11 and a volume of 7.058, so its shape factor A/V^(2/3) is 5.19, against (36π)^(1/3) = 4.84 for a sphere. The crystal has 11.69 Å³ an atom, so a particle whose volume is that of a cube of side L has a surface energy per atom of 69.14 meV/Å² × 5.19 × 11.69 Å³/L, which is 84 meV for 5 nm, 21 meV for 20 nm and 4 meV for 100 nm.

### Slabs in DFT

The faces (001), (011) and (010) are calculated in r²SCAN+rVV10+U, in VASP with a 600 eV cutoff. Each run starts from PET-OMat's slab. After each DFT point, the next geometry is the least of PET-OMat's energy with its slope corrected to DFT's forces, within 0.2 Å.

#### The (001) face

The slab has 40 atoms in 2 repeats of the crystal, and as cut is 17.1 Å thick between its outermost atoms, with 14.6 Å of vacuum. Its surface cell is 4.913 by 5.240 Å at 87.5°, with an area of 25.72 Å², and its k-mesh is 5×5×1. The cut breaks 2 Sb–O bonds and 1 Mn–O bond in each surface cell. Its two sides differ, so a dipole correction is applied, and the energy is the mean of the two. The 15 atoms nearest the middle are held.

The crystal itself is calculated first, in a cell with the same surface vectors and a 5×5×3 mesh, so that errors of the mesh cancel. VASP printed:

```
  FREE ENERGIE OF THE ION-ELECTRON SYSTEM (eV)
  ---------------------------------------------------
  free  energy   TOTEN  =      -249.53758162 eV

  energy  without entropy=     -249.53758162  energy(sigma->0) =     -249.53758162

 POSITION                                       TOTAL-FORCE (eV/Angst)
 -----------------------------------------------------------------------------------
      5.02885      2.74741      0.52345        -0.064682     -0.195519     -0.039760
      4.64048      5.29884      1.79626         0.216956      0.062064     -0.151752
      1.89688      1.72843      8.24116        -0.028175      0.104494      0.040684
      1.60104      4.06782      6.70420        -0.101516     -0.063753     -0.075747
      4.07016      3.22973      3.09938        -0.189740     -0.012659      0.069298
      1.58337      4.30856      3.88581        -0.082836      0.045465      0.029125
      4.22785      3.48104      5.81032         0.103457      0.062059      0.088474
      4.53836      6.01893      6.99111         0.131002      0.091312     -0.067213
      1.63754      1.85222      2.39042         0.090267     -0.151537     -0.000251
      4.24000      3.22753      8.56943         0.008200     -0.065228      0.037683
      2.06658      4.55108      1.26164        -0.043867      0.023084     -0.100607
      1.32111      1.51653      5.55570        -0.132818     -0.108927      0.088794
      3.94229      5.86934      4.31643         0.153630     -0.134758      0.094786
      5.49523      3.46848      2.23945         0.196124      0.174928     -0.065214
      2.81437      2.51409      4.55007        -0.046560      0.045599      0.039553
      3.09143      5.15313      2.79731        -0.109182      0.038539      0.099134
      3.01668      5.02175      7.92114         0.034693     -0.002619     -0.031183
      0.88157      0.96737      0.73961        -0.084418      0.069847     -0.020957
      5.37730      5.08620      5.37111        -0.046526      0.027513      0.019433
      5.35518      2.46657      7.14293        -0.004011     -0.009902     -0.054278
 -----------------------------------------------------------------------------------
    total drift:                                0.000828     -0.008346     -0.010655
```

Its 20 atoms have −249.5376 eV, or −12.47688 eV each, and its largest force is 0.272 eV/Å. Those leftover forces are taken off the slab's, and the work that they do is added back to its energy, so that only the face moves the atoms.

The slab's point 1:

```
       N       E                     dE             d eps       ncg     rms          rms(c)
DAV:   1    -0.978021743527E+03   -0.97802E+03   -0.37848E+02 22016   0.341E+02    0.144E+02
DAV:   2    -0.402909730184E+04   -0.30511E+04   -0.14730E+04 22768   0.103E+03    0.220E+02
DAV:   3    -0.533949419011E+03    0.34951E+04   -0.72602E+03 22312   0.139E+03    0.120E+02
DAV:   4    -0.163916808440E+03    0.37003E+03   -0.17071E+03 21520   0.462E+02    0.754E+01
DAV:   5    -0.403148937711E+03   -0.23923E+03   -0.22433E+03 24000   0.381E+02    0.724E+01
DAV:   6    -0.475144650508E+03   -0.71996E+02   -0.99430E+02 24000   0.259E+02    0.605E+01
DAV:   7    -0.506982427261E+03   -0.31838E+02   -0.37972E+02 24064   0.138E+02    0.657E+01
DAV:   8    -0.500018434906E+03    0.69640E+01   -0.11806E+02 24080   0.803E+01    0.491E+01
DAV:   9    -0.503306507352E+03   -0.32881E+01   -0.50176E+01 23304   0.554E+01    0.438E+01
DAV:  10    -0.504390329014E+03   -0.10838E+01   -0.20382E+01 24128   0.310E+01    0.405E+01
DAV:  11    -0.501250376542E+03    0.31400E+01   -0.11789E+01 24048   0.322E+01    0.325E+01
DAV:  12    -0.499659807755E+03    0.15906E+01   -0.17795E+01 23560   0.685E+01    0.277E+01
DAV:  13    -0.499198262961E+03    0.46154E+00   -0.19372E+01 24112   0.286E+01    0.227E+01
DAV:  14    -0.498227750751E+03    0.97051E+00   -0.45991E+00 24080   0.184E+01    0.204E+01
DAV:  15    -0.498186136594E+03    0.41614E-01   -0.12253E+00 24128   0.808E+00    0.195E+01
DAV:  16    -0.498599724472E+03   -0.41359E+00   -0.82186E-01 23280   0.847E+00    0.196E+01
DAV:  17    -0.498732997677E+03   -0.13327E+00   -0.59786E-01 24000   0.603E+00    0.196E+01
DAV:  18    -0.498010326741E+03    0.72267E+00   -0.48638E-01 22992   0.930E+00    0.176E+01
DAV:  19    -0.497997080757E+03    0.13246E-01   -0.32410E-01 23808   0.590E+00    0.172E+01
DAV:  20    -0.498092147384E+03   -0.95067E-01   -0.21748E-01 22672   0.677E+00    0.169E+01
DAV:  21    -0.498826521571E+03   -0.73437E+00   -0.48598E-01 22944   0.104E+01    0.155E+01
DAV:  22    -0.500011563551E+03   -0.11850E+01   -0.18187E+00 21608   0.226E+01    0.146E+01
DAV:  23    -0.500320473621E+03   -0.30891E+00   -0.13730E+00 23920   0.121E+01    0.147E+01
DAV:  24    -0.500407313095E+03   -0.86839E-01   -0.25336E-01 24016   0.434E+00    0.148E+01
DAV:  25    -0.500706151544E+03   -0.29884E+00   -0.11717E-01 23184   0.442E+00    0.150E+01
DAV:  26    -0.500537813394E+03    0.16834E+00   -0.65175E-02 24128   0.222E+00    0.147E+01
DAV:  27    -0.499845978958E+03    0.69183E+00   -0.39232E-01 21904   0.687E+00    0.142E+01
DAV:  28    -0.500036084984E+03   -0.19011E+00   -0.90437E-02 24112   0.233E+00    0.143E+01
DAV:  29    -0.500031709875E+03    0.43751E-02   -0.19010E-02 24096   0.121E+00    0.143E+01
DAV:  30    -0.500037606902E+03   -0.58970E-02   -0.93320E-03 23000   0.851E-01    0.143E+01
DAV:  31    -0.500088593100E+03   -0.50986E-01   -0.44636E-03 21712   0.579E-01    0.144E+01
DAV:  32    -0.498881211072E+03    0.12074E+01   -0.75883E-01 21224   0.614E+00    0.130E+01
DAV:  33    -0.498813556016E+03    0.67655E-01   -0.48940E-02 24024   0.205E+00    0.129E+01
DAV:  34    -0.498769698927E+03    0.43857E-01   -0.20712E-02 22304   0.169E+00    0.128E+01
DAV:  35    -0.497949207808E+03    0.82049E+00   -0.97861E-01 23720   0.649E+00    0.131E+01
DAV:  36    -0.498026134481E+03   -0.76927E-01   -0.11181E-01 24128   0.300E+00    0.136E+01
DAV:  37    -0.498277440142E+03   -0.25131E+00   -0.43421E-01 21552   0.519E+00    0.144E+01
DAV:  38    -0.498257086006E+03    0.20354E-01   -0.40380E-02 23992   0.146E+00    0.145E+01
DAV:  39    -0.498254129899E+03    0.29561E-02   -0.83317E-03 23784   0.832E-01    0.145E+01
DAV:  40    -0.498294559766E+03   -0.40430E-01   -0.14036E-02 23120   0.118E+00    0.145E+01
DAV:  41    -0.498635768644E+03   -0.34121E+00   -0.42052E-01 22400   0.115E+01    0.143E+01
DAV:  42    -0.498558908763E+03    0.76860E-01   -0.36267E-01 23408   0.934E+00    0.143E+01
DAV:  43    -0.498262968165E+03    0.29594E+00   -0.18839E-01 23856   0.416E+00    0.142E+01
DAV:  44    -0.498263293959E+03   -0.32579E-03   -0.48338E-02 24128   0.209E+00    0.142E+01
DAV:  45    -0.498320963293E+03   -0.57669E-01   -0.14518E-02 23504   0.989E-01    0.143E+01
DAV:  46    -0.498318120086E+03    0.28432E-02   -0.45661E-03 23680   0.625E-01    0.143E+01
DAV:  47    -0.498093455769E+03    0.22466E+00   -0.58987E+00 22152   0.420E+01    0.267E+01
DAV:  48    -0.498491510780E+03   -0.39806E+00   -0.17423E+00 23600   0.837E+00    0.288E+01
DAV:  49    -0.498541592867E+03   -0.50082E-01   -0.32700E-01 23184   0.665E+00    0.270E+01
DAV:  50    -0.498566742996E+03   -0.25150E-01   -0.10775E-01 24128   0.259E+00    0.264E+01
DAV:  51    -0.498526530343E+03    0.40213E-01   -0.42031E-02 23968   0.237E+00    0.264E+01
DAV:  52    -0.498630552922E+03   -0.10402E+00   -0.10181E-01 21408   0.558E+00    0.256E+01
DAV:  53    -0.498295871269E+03    0.33468E+00   -0.80192E-02 22352   0.516E+00    0.247E+01
DAV:  54    -0.498006480908E+03    0.28939E+00   -0.76211E-02 22392   0.361E+00    0.231E+01
DAV:  55    -0.497975958398E+03    0.30523E-01   -0.37421E-02 24064   0.136E+00    0.231E+01
DAV:  56    -0.497881451202E+03    0.94507E-01   -0.21083E-02 22136   0.239E+00    0.227E+01
DAV:  57    -0.494935441654E+03    0.29460E+01   -0.92567E+00 22184   0.519E+01    0.115E+01
DAV:  58    -0.494921934222E+03    0.13507E-01   -0.34520E+00 23616   0.216E+01    0.108E+01
DAV:  59    -0.495007608931E+03   -0.85675E-01   -0.12675E+00 22720   0.145E+01    0.911E+00
DAV:  60    -0.495114375622E+03   -0.10677E+00   -0.11670E+00 23648   0.102E+01    0.854E+00
DAV:  61    -0.494681442768E+03    0.43293E+00   -0.12556E+00 22056   0.124E+01    0.761E+00
DAV:  62    -0.493779130551E+03    0.90231E+00   -0.12959E+00 24072   0.111E+01    0.120E+01
DAV:  63    -0.493697107341E+03    0.82023E-01   -0.36552E-01 24048   0.556E+00    0.121E+01
DAV:  64    -0.493677484164E+03    0.19623E-01   -0.10169E-01 23952   0.303E+00    0.115E+01
DAV:  65    -0.493509800056E+03    0.16768E+00   -0.66847E-02 23840   0.241E+00    0.122E+01
DAV:  66    -0.493706473201E+03   -0.19667E+00   -0.32408E-02 23432   0.242E+00    0.108E+01
DAV:  67    -0.495173946939E+03   -0.14675E+01   -0.13170E+00 23432   0.185E+01    0.729E+00
DAV:  68    -0.495299964169E+03   -0.12602E+00   -0.54331E-01 23840   0.845E+00    0.689E+00
DAV:  69    -0.495264307918E+03    0.35656E-01   -0.40202E-01 21088   0.105E+01    0.674E+00
DAV:  70    -0.495157069814E+03    0.10724E+00   -0.51077E-01 24032   0.607E+00    0.721E+00
DAV:  71    -0.495222538702E+03   -0.65469E-01   -0.13815E-01 23464   0.508E+00    0.694E+00
DAV:  72    -0.495463222215E+03   -0.24068E+00   -0.35843E-01 23216   0.109E+01    0.586E+00
DAV:  73    -0.495490446157E+03   -0.27224E-01   -0.21588E-01 24128   0.508E+00    0.557E+00
DAV:  74    -0.495467074400E+03    0.23372E-01   -0.11018E-01 21888   0.749E+00    0.523E+00
DAV:  75    -0.495338750340E+03    0.12832E+00   -0.49804E-01 23456   0.153E+01    0.562E+00
DAV:  76    -0.495274950352E+03    0.63800E-01   -0.35163E-01 23920   0.511E+00    0.578E+00
DAV:  77    -0.495007337345E+03    0.26761E+00   -0.23806E-01 21616   0.953E+00    0.524E+00
DAV:  78    -0.494583467615E+03    0.42387E+00   -0.35714E-01 23840   0.775E+00    0.597E+00
DAV:  79    -0.494260758703E+03    0.32271E+00   -0.24030E-01 22848   0.720E+00    0.685E+00
DAV:  80    -0.494088732663E+03    0.17203E+00   -0.23331E-01 24128   0.461E+00    0.740E+00
DAV:  81    -0.493923211793E+03    0.16552E+00   -0.89401E-02 23024   0.327E+00    0.779E+00
DAV:  82    -0.494290747850E+03   -0.36754E+00   -0.42998E-01 23264   0.109E+01    0.709E+00
DAV:  83    -0.494259259839E+03    0.31488E-01   -0.11684E-01 23960   0.273E+00    0.724E+00
DAV:  84    -0.494245094610E+03    0.14165E-01   -0.22639E-02 23968   0.156E+00    0.722E+00
DAV:  85    -0.494215671125E+03    0.29423E-01   -0.68560E-03 22624   0.819E-01    0.726E+00
DAV:  86    -0.494260790091E+03   -0.45119E-01   -0.38314E-03 20728   0.124E+00    0.725E+00
DAV:  87    -0.494940461620E+03   -0.67967E+00   -0.47509E-01 21776   0.158E+01    0.709E+00
DAV:  88    -0.494752724762E+03    0.18774E+00   -0.42596E-01 23680   0.809E+00    0.815E+00
DAV:  89    -0.494658638818E+03    0.94086E-01   -0.17589E-01 23752   0.436E+00    0.874E+00
DAV:  90    -0.494665383750E+03   -0.67449E-02   -0.41727E-02 24128   0.186E+00    0.876E+00
DAV:  91    -0.494673594459E+03   -0.82107E-02   -0.27747E-02 24000   0.177E+00    0.821E+00
DAV:  92    -0.495181496531E+03   -0.50790E+00   -0.14586E+00 20848   0.147E+01    0.561E+00
DAV:  93    -0.495192696883E+03   -0.11200E-01   -0.31923E-01 24080   0.546E+00    0.548E+00
DAV:  94    -0.494942330261E+03    0.25037E+00   -0.91247E-02 23192   0.104E+01    0.594E+00
DAV:  95    -0.494813691038E+03    0.12864E+00   -0.12586E-01 23648   0.770E+00    0.599E+00
DAV:  96    -0.494684273531E+03    0.12942E+00   -0.13763E-01 23760   0.670E+00    0.680E+00
DAV:  97    -0.495636631146E+03   -0.95236E+00   -0.11263E+00 22432   0.224E+01    0.446E+00
DAV:  98    -0.495719749699E+03   -0.83119E-01   -0.69785E-01 22784   0.925E+00    0.430E+00
DAV:  99    -0.495770936046E+03   -0.51186E-01   -0.30931E-01 22056   0.903E+00    0.475E+00
DAV: 100    -0.495802847019E+03   -0.31911E-01   -0.34027E-01 24056   0.542E+00    0.546E+00
DAV: 101    -0.495765314150E+03    0.37533E-01   -0.87963E-02 23968   0.311E+00    0.554E+00
DAV: 102    -0.495796670931E+03   -0.31357E-01   -0.32123E-02 23272   0.371E+00    0.527E+00
DAV: 103    -0.495784693865E+03    0.11977E-01   -0.30378E-02 23680   0.303E+00    0.544E+00
DAV: 104    -0.495799666716E+03   -0.14973E-01   -0.27556E-02 23904   0.204E+00    0.563E+00
DAV: 105    -0.495768182046E+03    0.31485E-01   -0.17366E-02 22072   0.495E+00    0.522E+00
DAV: 106    -0.495700133538E+03    0.68049E-01   -0.13163E-01 23064   0.124E+01    0.414E+00
DAV: 107    -0.495713622362E+03   -0.13489E-01   -0.23953E-01 23984   0.566E+00    0.396E+00
DAV: 108    -0.495695904494E+03    0.17718E-01   -0.85252E-02 23520   0.449E+00    0.378E+00
DAV: 109    -0.495642599995E+03    0.53304E-01   -0.53693E-02 23792   0.744E+00    0.338E+00
DAV: 110    -0.495571257323E+03    0.71343E-01   -0.11703E-01 23920   0.770E+00    0.312E+00
DAV: 111    -0.495526365191E+03    0.44892E-01   -0.14440E-01 23824   0.766E+00    0.308E+00
DAV: 112    -0.495497450445E+03    0.28915E-01   -0.93944E-02 24128   0.404E+00    0.303E+00
DAV: 113    -0.495488540932E+03    0.89095E-02   -0.35416E-02 22752   0.278E+00    0.308E+00
DAV: 114    -0.495487835988E+03    0.70494E-03   -0.36339E-02 24080   0.317E+00    0.322E+00
DAV: 115    -0.495491863494E+03   -0.40275E-02   -0.30585E-02 23344   0.225E+00    0.336E+00
DAV: 116    -0.495496534224E+03   -0.46707E-02   -0.23642E-02 23568   0.241E+00    0.353E+00
DAV: 117    -0.495496852631E+03   -0.31841E-03   -0.12075E-02 23712   0.110E+00    0.351E+00
DAV: 118    -0.495493475847E+03    0.33768E-02   -0.33670E-03 23192   0.638E-01    0.347E+00
DAV: 119    -0.495489643035E+03    0.38328E-02   -0.23441E-03 23888   0.460E-01    0.341E+00
DAV: 120    -0.495481788689E+03    0.78543E-02   -0.15147E-03 23704   0.650E-01    0.325E+00
DAV: 121    -0.495476630134E+03    0.51586E-02   -0.28046E-03 22464   0.363E-01    0.313E+00
DAV: 122    -0.495476464244E+03    0.16589E-03   -0.56931E-04 20152   0.387E-01    0.310E+00
DAV: 123    -0.495472032595E+03    0.44316E-02   -0.13122E-03 21560   0.351E-01    0.294E+00
DAV: 124    -0.495467625450E+03    0.44071E-02   -0.17405E-03 22984   0.338E-01    0.278E+00
DAV: 125    -0.495466114652E+03    0.15108E-02   -0.85614E-04 20872   0.312E-01    0.269E+00
DAV: 126    -0.495463929860E+03    0.21848E-02   -0.93920E-04 20880   0.290E-01    0.258E+00
DAV: 127    -0.495460031433E+03    0.38984E-02   -0.17336E-03 22320   0.454E-01    0.238E+00
DAV: 128    -0.495456214390E+03    0.38170E-02   -0.19812E-03 22680   0.449E-01    0.221E+00
DAV: 129    -0.495453771085E+03    0.24433E-02   -0.11004E-03 21776   0.382E-01    0.207E+00
DAV: 130    -0.495451832195E+03    0.19389E-02   -0.92595E-04 21192   0.345E-01    0.196E+00
DAV: 131    -0.495450504068E+03    0.13281E-02   -0.56254E-04 20400   0.287E-01    0.188E+00
DAV: 132    -0.495435634129E+03    0.14870E-01   -0.10028E-01 23416   0.476E+00    0.268E-01
DAV: 133    -0.495438032545E+03   -0.23984E-02   -0.29285E-02 23904   0.145E+00    0.234E-01
DAV: 134    -0.495438311384E+03   -0.27884E-03   -0.53112E-03 23632   0.685E-01    0.228E-01
DAV: 135    -0.495438447207E+03   -0.13582E-03   -0.17166E-03 20136   0.354E-01    0.225E-01
DAV: 136    -0.495438336327E+03    0.11088E-03   -0.61207E-04 17480   0.332E-01    0.234E-01
DAV: 137    -0.495436857366E+03    0.14790E-02   -0.20685E-03 17784   0.208E+00    0.155E-01
DAV: 138    -0.495436442965E+03    0.41440E-03   -0.10608E-03 20768   0.548E-01    0.149E-01
DAV: 139    -0.495435737228E+03    0.70574E-03   -0.32254E-04 15872   0.734E-01    0.118E-01
DAV: 140    -0.495434674341E+03    0.10629E-02   -0.69931E-04 18320   0.129E+00    0.118E-01
DAV: 141    -0.495434304608E+03    0.36973E-03   -0.16443E-03 19472   0.105E+00    0.113E-01
DAV: 142    -0.495434356495E+03   -0.51887E-04   -0.23009E-03 21272   0.340E-01    0.981E-02
DAV: 143    -0.495434344034E+03    0.12461E-04   -0.41904E-04 19336   0.244E-01    0.902E-02
DAV: 144    -0.495434247039E+03    0.96995E-04   -0.16557E-04 16160   0.166E-01    0.630E-02
DAV: 145    -0.495434174015E+03    0.73024E-04   -0.26511E-04 18600   0.127E-01    0.391E-02
DAV: 146    -0.495434178169E+03   -0.41537E-05   -0.47957E-05 13600   0.123E-01
   1 F= -.49543418E+03 E0= -.49543418E+03  d E =-.159549E-07  mag=    27.9996

  FREE ENERGIE OF THE ION-ELECTRON SYSTEM (eV)
  ---------------------------------------------------
  free  energy   TOTEN  =      -495.43417817 eV

  energy  without entropy=     -495.43417815  energy(sigma->0) =     -495.43417816

 dipolmoment           0.000000      0.000000      0.224483 electrons x Angstroem

 POSITION                                       TOTAL-FORCE (eV/Angst)
 -----------------------------------------------------------------------------------
      4.55395      2.67980      7.12079         0.589393      0.362721      0.796974
      1.87944      4.43303      8.08332        -0.232488     -0.279663      0.058180
      4.40087      5.19801      8.09463         0.315655     -0.021687      0.101187
      1.47344      1.83819      8.76185        -0.238487      0.173053     -0.232927
      4.20115      3.27558      9.80932        -0.492026      0.001742     -0.135953
      1.70411      4.31094     10.69947         0.095901      0.064761     -0.064160
      3.82046      0.66816     10.89426        -0.045530     -0.146370     -0.120778
      1.33955      1.52712     12.29640        -0.065073     -0.134727     -0.147485
      4.22785      3.48104     12.56687         0.091298      0.339614     -0.380848
      1.60104      4.06782     13.46075        -0.281868     -0.030345     -0.135371
      4.30663      0.78418     13.74766         0.302870      0.004277     -0.836898
      1.89688      1.72843     14.99771        -0.077281      0.063455     -0.110975
      4.24000      3.22753     15.32598         0.058675     -0.066550     -0.116200
      2.03324      4.32983     16.37288        -0.069017     -0.233503     -0.238996
      3.75175      0.89876     17.11107        -0.043037      0.062310     -0.151692
      1.41315      1.64651     17.64569         0.250716      0.126579     -0.269404
      3.55444      3.43464     18.23985         0.157962     -0.231832      0.012613
      1.07456      4.81215     18.94881        -0.459773     -0.055617      0.220713
      3.27050      0.65528     19.76740        -0.109651      0.077853      0.368223
      0.71870      2.22147     20.15080         0.202410     -0.058908      0.401381
      3.18346      3.09616     21.49992        -0.084579     -0.073157      0.224912
      1.30417      5.02537     21.60689         0.008452      0.081793      0.276391
      3.25969      0.43549     22.71769        -0.018155     -0.038718      0.136677
      1.09054      2.41801     22.82678         0.114841      0.019864      0.152243
      3.50736      2.97873     24.25565        -0.027160     -0.113421     -0.352436
      1.04034      5.11933     24.29133         0.115739      0.192026     -0.284903
      0.39178      3.33163      8.52824         0.059244     -0.279289     -0.366372
      2.49963      5.05090     18.08888         0.100870      0.156900      0.304113
      3.04976      5.07641      9.47045        -0.258385     -0.085450      0.249931
      2.86820      2.52418     11.28088         0.004697      0.075175      0.228119
      3.01668      5.02175     14.67769         0.005049     -0.030331      0.081434
      4.77659      1.50080     18.64673        -0.167112     -0.089513      0.276778
      4.71632      4.07789     20.46812         0.077142      0.068672     -0.303047
      4.61446      1.42409     23.81053         0.083429      0.056410     -0.230014
      0.75011      0.82612      7.12952        -0.065273     -0.028465      0.261234
      0.49138      5.08204     12.07699         0.078989     -0.003168      0.616122
      0.44268      2.46657     13.89948         0.223036      0.038330      0.171988
      2.79847      2.54979     16.58904        -0.133813      0.088372      0.309561
      2.12415      1.43990     21.28074        -0.049713     -0.021477     -0.530202
      2.26641      4.05481     23.16724        -0.017947     -0.031719     -0.240115
 -----------------------------------------------------------------------------------
    total drift:                               -0.002334     -0.015138     -0.005963

 magnetization (x)

# of ion       s       p       d       f       tot
--------------------------------------------------
    1       -0.000  -0.012   0.000   0.000  -0.012
    2        0.000  -0.025   0.002   0.000  -0.023
    3        0.002   0.000   0.003   0.000   0.005
    4        0.006   0.018   0.001   0.000   0.025
    5        0.009  -0.008   0.005   0.000   0.005
    6        0.007  -0.008   0.003   0.000   0.002
    7        0.007  -0.004   0.004   0.000   0.007
    8        0.006   0.018   0.003   0.000   0.027
    9        0.007   0.033   0.002   0.000   0.043
   10        0.007   0.025   0.003   0.000   0.035
   11        0.006   0.013   0.003   0.000   0.022
   12        0.008   0.018   0.002   0.000   0.028
   13        0.006   0.026   0.001   0.000   0.034
   14        0.005   0.008   0.004   0.000   0.016
   15        0.002  -0.021   0.002   0.000  -0.017
   16        0.003   0.022   0.004   0.000   0.029
   17        0.009   0.028   0.003   0.000   0.041
   18        0.007  -0.062   0.005   0.000  -0.049
   19        0.007   0.008   0.003   0.000   0.018
   20        0.007  -0.001   0.005   0.000   0.011
   21        0.006   0.005   0.003   0.000   0.014
   22        0.007   0.019   0.002   0.000   0.029
   23        0.006   0.012   0.003   0.000   0.020
   24        0.005   0.001   0.003   0.000   0.009
   25        0.003  -0.052   0.002   0.000  -0.047
   26        0.003  -0.064   0.002   0.000  -0.059
   27        0.002   0.002   0.161   0.000   0.165
   28        0.005   0.008   1.061   0.000   1.075
   29        0.024   0.021   3.697   0.000   3.742
   30        0.019   0.023   4.366   0.001   4.409
   31        0.020   0.023   4.388   0.001   4.432
   32        0.022   0.020   3.658   0.000   3.701
   33        0.019   0.020   4.363   0.001   4.403
   34        0.022   0.025   3.808   0.000   3.855
   35        0.000   0.010  -0.000   0.000   0.011
   36        0.021   0.019   0.003   0.002   0.046
   37        0.015   0.013   0.003   0.002   0.033
   38        0.023   0.015   0.001   0.003   0.040
   39        0.022   0.019   0.003   0.001   0.046
   40        0.019   0.022   0.003   0.001   0.045
--------------------------------------------------
tot          0.376   0.236  25.591   0.011  26.213
```

The whole job in r²SCAN+rVV10+U, with the crystal's run, took 259 minutes on a machine with 16 CPU cores. For each point the relaxation's driver returned the following. Its force is the largest on a free atom, after the crystal's are taken off.

| Point | Energy (eV) | Work added back (eV) | Largest force (eV/Å) | Surface energy (J/m²) | Expected further fall (J/m²) | Electronic cycles |
| --- | --- | --- | --- | --- | --- | --- |
| 1 | −495.4342 | −0.0968 | 1.091 | 1.1041 | 0.0863 | 146 |

At the lowest point, γ = (E_slab + W − N e_crystal)/2A = (−495.4342 + (−0.0968) − 40 × (−12.47688))/(2 × 25.72) = 0.06891 eV/Å², or 1.104 J/m². PET-OMat gave 0.998. The largest force on a held atom is 0.89 eV/Å. No step was taken in DFT, so this is its energy at PET-OMat's geometry, and a step is expected to gain 0.0863 J/m².

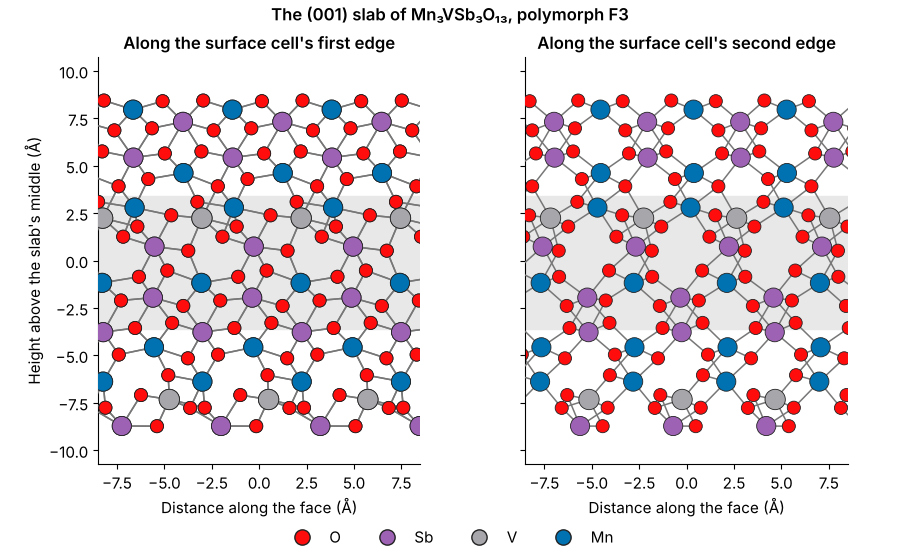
The (001) slab as PET-OMat relaxed it, seen edge on from two directions, with vacuum above and below. The grey band spans the atoms that were held where the crystal has them.

To test the thickness, the same cut is relaxed in PET-OMat with more repeats and a deeper skin of free atoms, in the cut's own symmetry. It returned:

| Atoms | Thickness (Å) | Energy (eV) | Crystal's energy per atom (eV) | γ (J/m²) |
| --- | --- | --- | --- | --- |
| 40 | 17.14 | −279.8552 | −7.076493 | 0.9983 |
| 60 | 26.23 | −421.5358 | −7.076493 | 0.9513 |
| 80 | 35.32 | −563.1347 | −7.076493 | 0.9298 |

To test the mesh, the first point is run again on 6×6×1, with the crystal on 6×6×4. The crystal's energy and then the slab's:

```
  FREE ENERGIE OF THE ION-ELECTRON SYSTEM (eV)
  ---------------------------------------------------
  free  energy   TOTEN  =      -249.53760605 eV

  energy  without entropy=     -249.53760605  energy(sigma->0) =     -249.53760605

  FREE ENERGIE OF THE ION-ELECTRON SYSTEM (eV)
  ---------------------------------------------------
  free  energy   TOTEN  =      -495.43396828 eV

  energy  without entropy=     -495.43396767  energy(sigma->0) =     -495.43396798
```

With −0.0963 eV of work added back, they give 1.1043 J/m² against 1.1041, a change of +0.0002.

Once relaxed it has O and Mn outermost on top and O and Sb below. The atom that moved most is O 3, by 0.53 Å. The atoms are numbered in the order of VASP's output. In the table x and y lie in the face and z is the height above the slab's middle, all in Å. The move is from the atom's place in the crystal, and a positive outward move is away from the middle. Neighbours are counted out to the bonds' cutoffs.

| Atom | x | y | z | Move | Outward | Neighbours in the crystal, as cut and relaxed |
| --- | --- | --- | --- | --- | --- | --- |
| O 1 | 4.554 | 2.680 | −8.729 | 0.505 | +0.159 | 3, 2, 2 |
| O 2 | 1.879 | 4.433 | −7.766 | 0.231 | −0.065 | 3, 3, 3 |
| O 3 | 4.169 | −0.037 | −7.755 | 0.527 | +0.458 | 3, 3, 3 |
| O 4 | 1.473 | 1.838 | −7.088 | 0.419 | +0.385 | 3, 3, 2 |
| O 5 | 4.201 | 3.276 | −6.040 | 0.146 | +0.047 | 3, 3, 3 |
| O 6 | 1.704 | 4.311 | −5.150 | 0.134 | −0.057 | 4, 4, 3 |
| O 7 | 3.820 | 0.668 | −4.955 | 0.212 | +0.179 | 3, 3, 3 |
| O 8 | 1.340 | 1.527 | −3.553 | 0.027 | +0.016 | 3, 3, 3 |
| O 9 | 4.228 | 3.481 | −3.283 | held |  | 3, 3, 3 |
| O 10 | 1.601 | 4.068 | −2.389 | held |  | 3, 3, 3 |
| O 11 | 4.307 | 0.784 | −2.102 | held |  | 3, 3, 3 |
| O 12 | 1.897 | 1.728 | −0.852 | held |  | 3, 3, 3 |
| O 13 | 4.240 | 3.228 | −0.523 | held |  | 3, 3, 3 |
| O 14 | 2.033 | 4.330 | 0.523 | held |  | 3, 3, 3 |
| O 15 | 3.752 | 0.899 | 1.262 | held |  | 3, 3, 3 |
| O 16 | 1.413 | 1.647 | 1.796 | held |  | 3, 3, 3 |
| O 17 | 3.554 | 3.435 | 2.390 | held |  | 3, 3, 3 |
| O 18 | 1.075 | 4.812 | 3.099 | held |  | 3, 3, 3 |
| O 19 | 3.271 | 0.655 | 3.918 | 0.032 | +0.032 | 4, 4, 4 |
| O 20 | 0.719 | 2.221 | 4.301 | 0.016 | −0.015 | 3, 3, 3 |
| O 21 | 3.183 | 3.096 | 5.650 | 0.109 | +0.095 | 3, 3, 3 |
| O 22 | 1.304 | 5.025 | 5.757 | 0.097 | −0.053 | 3, 3, 3 |
| O 23 | 3.260 | 0.435 | 6.868 | 0.167 | +0.164 | 3, 3, 3 |
| O 24 | 1.091 | 2.418 | 6.977 | 0.227 | −0.014 | 3, 3, 3 |
| O 25 | 3.507 | 2.979 | 8.406 | 0.481 | +0.165 | 3, 2, 2 |
| O 26 | 1.040 | 5.119 | 8.442 | 0.392 | −0.128 | 3, 2, 2 |
| V 27 | 0.392 | 3.332 | −7.321 | 0.523 | +0.468 | 6, 6, 5 |
| V 28 | 2.500 | 5.051 | 2.239 | held |  | 6, 6, 6 |
| Mn 29 | 3.050 | 5.076 | −6.379 | 0.121 | +0.083 | 6, 6, 5 |
| Mn 30 | 2.868 | 2.524 | −4.569 | 0.061 | +0.026 | 5, 5, 5 |
| Mn 31 | 3.017 | 5.022 | −1.172 | held |  | 5, 5, 5 |
| Mn 32 | 4.777 | 1.501 | 2.797 | held |  | 6, 6, 6 |
| Mn 33 | 4.716 | 4.078 | 4.619 | 0.073 | +0.069 | 5, 5, 5 |
| Mn 34 | 4.614 | 1.424 | 7.961 | 0.111 | +0.040 | 5, 4, 4 |
| Sb 35 | 0.750 | 0.826 | −8.720 | 0.414 | +0.367 | 6, 4, 4 |
| Sb 36 | 0.491 | 5.082 | −3.772 | 0.057 | +0.051 | 6, 6, 6 |
| Sb 37 | 0.443 | 2.467 | −1.950 | held |  | 6, 6, 6 |
| Sb 38 | 2.798 | 2.550 | 0.740 | held |  | 6, 6, 6 |
| Sb 39 | 2.124 | 1.440 | 5.431 | 0.066 | +0.060 | 6, 6, 6 |
| Sb 40 | 2.266 | 4.055 | 7.318 | 0.198 | +0.175 | 6, 6, 6 |

These are the cut slab's bonds that have an atom within 2 Å of the outermost ones, with the same pairs of atoms after relaxing.

| Bond | Count | Mean and range as cut (Å) | Relaxed (Å) |
| --- | --- | --- | --- |
| Mn–O | 7 | 2.097 (1.85 to 2.32) | 2.036 (1.93 to 2.51) |
| Sb–O | 12 | 1.999 (1.95 to 2.05) | 2.062 (1.97 to 2.16) |
| V–O | 6 | 1.965 (1.68 to 2.10) | 2.002 (1.69 to 2.72) |

No surface stress is taken from this slab, since a held atom is under more than 0.5 eV/Å or has lost a neighbour.

By Tersoff and Hamann's rule, an STM's current follows the density of the states between the Fermi level and the bias, at the tip. The tip is set to follow the density that those states have on average 2.5 Å above the outermost atom, or 8 times their largest near 5 Å if that is more. From VASP's partial densities the program returned:

| States | Window on the slab's zero (eV) | Levels in it | Density followed (e/Å³) | Lowest and highest tip (Å) | Corrugation (Å) |
| --- | --- | --- | --- | --- | --- |
| filled | 0.45 to 0.96 | 38 | 1.99e−05 | −0.68 and 1.97 | at least 2.65 |
| empty | 1.14 to 1.65 | 25 | 3.73e−05 | −0.37 and 2.58 | at least 2.95 |

The tip is kept between −2.0 and 5 Å. An image that rests on few levels depends on the k-mesh. A crystal with a gap would have to be doped, or be a thin film on a conductor, to be imaged.

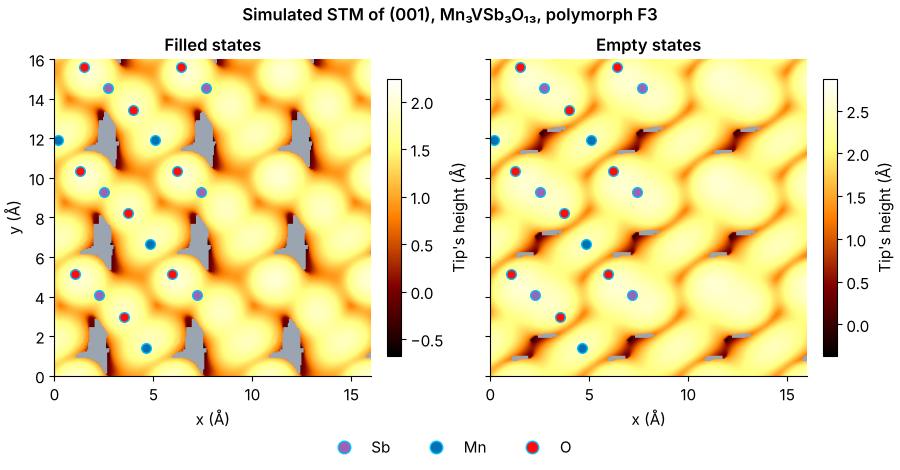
The (001) slab's upper side in a simulated constant-current STM, from its filled and empty states within 0.5 eV of the gap. Heights are from the outermost atom, and the atoms within 1.2 Å of that are marked in the left half. In the grey areas the tip came within 1.5 Å of an atom, or within 0.15 Å of its lowest allowed height, before it reached that current, and gaps of under about 1 Å between such areas are grey too.

#### The (011) face

The slab has 60 atoms in 3 repeats of the crystal, and as cut is 14.2 Å thick between its outermost atoms, with 14.6 Å of vacuum. Its surface cell is 4.913 by 9.943 Å at 99.8°, with an area of 48.14 Å², and its k-mesh is 5×3×1. The cut breaks 4 Mn–O bonds and 4 Sb–O bonds in each surface cell. For speed the projectors are applied in real space, here and in the crystal's run. Its two sides differ, so a dipole correction is applied, and the energy is the mean of the two. The 20 atoms nearest the middle are held.

The crystal itself is calculated first, in a cell with the same surface vectors and a 5×3×5 mesh, so that errors of the mesh cancel. VASP printed:

```
  FREE ENERGIE OF THE ION-ELECTRON SYSTEM (eV)
  ---------------------------------------------------
  free  energy   TOTEN  =      -249.54032060 eV

  energy  without entropy=     -249.54032060  energy(sigma->0) =     -249.54032060

 POSITION                                       TOTAL-FORCE (eV/Angst)
 -----------------------------------------------------------------------------------
      3.34368      2.30728      4.55798        -0.064157     -0.036124     -0.196581
      1.03842      9.92502      2.54242         0.217818      0.163697     -0.000566
      3.20732      2.61375      1.63147        -0.027443      0.001304      0.114368
      2.91148      4.91191      3.22942        -0.101443      0.046341     -0.087632
      0.46810      7.94459      1.10811        -0.189454     -0.069134      0.012819
      2.89380      7.61694      2.40233        -0.082394     -0.009532      0.052407
      0.62578      5.52267      2.35176         0.104984     -0.058597      0.089169
      0.70457      3.42177      0.28934         0.131068      0.096881      0.058839
      3.17970     10.04016      4.42316         0.089260     -0.054439     -0.140513
      0.63793      2.86789      3.14490         0.009561     -0.059630     -0.046386
     -1.53548     10.14241      1.64928        -0.042442      0.100883     -0.014645
      2.63154      5.02671      0.43390        -0.133045     -0.122475     -0.068528
      0.34022      7.79908      4.01114         0.153830     -0.137633     -0.090924
      1.89317      8.83155      1.00914         0.197211      0.126769      0.135996
     -0.78770      6.33170      0.98475        -0.054529     -0.020240      0.067096
     -0.51064      8.94180      2.78033        -0.108169     -0.082876      0.070506
      4.32712      4.13821      4.56820         0.031606      0.028601     -0.014583
      4.10890      1.44322      2.98677        -0.082883      0.046242      0.056909
      1.77523      6.52851      3.67754        -0.044947     -0.005947      0.032105
      1.75312      3.90796      1.90708        -0.004432      0.045909     -0.029858
 -----------------------------------------------------------------------------------
    total drift:                               -0.008384      0.001818     -0.005681
```

Its 20 atoms have −249.5403 eV, or −12.47702 eV each, and its largest force is 0.272 eV/Å. Those leftover forces are taken off the slab's, and the work that they do is added back to its energy, so that only the face moves the atoms.

The slab's point 1:

```
       N       E                     dE             d eps       ncg     rms          rms(c)
DAV:   1    -0.742966715032E+03   -0.74297E+03   -0.21217E+01 21592   0.473E+01    0.123E+01
DAV:   2    -0.741474497000E+03    0.14922E+01   -0.68535E+00 20600   0.270E+01    0.754E+00
DAV:   3    -0.741168363189E+03    0.30613E+00   -0.13473E+00 20400   0.150E+01    0.360E+00
DAV:   4    -0.740987284740E+03    0.18108E+00   -0.85214E-01 21520   0.114E+01    0.374E+00
DAV:   5    -0.741013227122E+03   -0.25942E-01   -0.46773E-01 20128   0.760E+00    0.244E+00
DAV:   6    -0.741011008616E+03    0.22185E-02   -0.13571E+00 21840   0.859E+00    0.356E+00
DAV:   7    -0.740991415824E+03    0.19593E-01   -0.22665E-01 21344   0.511E+00    0.241E+00
DAV:   8    -0.740993610064E+03   -0.21942E-02   -0.68315E-02 20816   0.211E+00    0.198E+00
DAV:   9    -0.740992933458E+03    0.67661E-03   -0.81983E-02 21408   0.311E+00    0.142E+00
DAV:  10    -0.740994883195E+03   -0.19497E-02   -0.81254E-02 21920   0.259E+00    0.159E+00
DAV:  11    -0.740993693939E+03    0.11893E-02   -0.51023E-02 20544   0.204E+00    0.866E-01
DAV:  12    -0.740993205275E+03    0.48866E-03   -0.22884E-02 20128   0.168E+00    0.387E-01
DAV:  13    -0.740994702973E+03   -0.14977E-02   -0.18112E-02 21720   0.893E-01    0.430E-01
DAV:  14    -0.740996202235E+03   -0.14993E-02   -0.39620E-03 21400   0.553E-01    0.447E-01
DAV:  15    -0.740997339438E+03   -0.11372E-02   -0.23328E-03 18768   0.410E-01    0.237E-01
DAV:  16    -0.740998644384E+03   -0.13049E-02   -0.19207E-03 17560   0.333E-01    0.924E-02
DAV:  17    -0.740999393750E+03   -0.74937E-03   -0.96965E-04 17912   0.249E-01    0.754E-02
DAV:  18    -0.740999690262E+03   -0.29651E-03   -0.40452E-04 15472   0.144E-01    0.382E-02
DAV:  19    -0.741000321019E+03   -0.63076E-03   -0.21568E-04 12872   0.997E-02    0.311E-02
DAV:  20    -0.741000956201E+03   -0.63518E-03   -0.19280E-04 12560   0.102E-01    0.146E-02
DAV:  21    -0.741001232524E+03   -0.27632E-03   -0.95894E-05 11520   0.827E-02    0.125E-02
DAV:  22    -0.741001468009E+03   -0.23549E-03   -0.57271E-05 10400   0.633E-02    0.847E-03
DAV:  23    -0.741001744053E+03   -0.27604E-03   -0.10583E-04 11104   0.675E-02    0.150E-02
DAV:  24    -0.741001851270E+03   -0.10722E-03   -0.68117E-05 10800   0.686E-02    0.875E-03
DAV:  25    -0.741001896546E+03   -0.45276E-04   -0.86766E-05 10960   0.530E-02    0.108E-02
DAV:  26    -0.741001914408E+03   -0.17861E-04   -0.23175E-05  9384   0.598E-02
   1 F= -.74100191E+03 E0= -.74099930E+03  d E =-.523581E-02  mag=    41.0000

  FREE ENERGIE OF THE ION-ELECTRON SYSTEM (eV)
  ---------------------------------------------------
  free  energy   TOTEN  =      -741.00191441 eV

  energy  without entropy=     -740.99667860  energy(sigma->0) =     -740.99929650

 dipolmoment           0.000000      0.000000     -0.162309 electrons x Angstroem

 POSITION                                       TOTAL-FORCE (eV/Angst)
 -----------------------------------------------------------------------------------
      3.23254      9.68372      7.64065        -0.230654      0.396817      0.511061
      3.69209      2.25251      7.29620         0.179347     -0.031684      0.540717
      1.14850      5.30240      7.80803        -0.290394     -0.328306      0.362516
      3.31926      7.00218      8.26184        -0.126734     -0.004472      0.437468
      2.38853      0.16637      8.65207        -0.381143     -0.382092      0.026411
      3.43494      4.46994      9.29191         0.206816     -0.025975     -0.009683
      0.45934      2.31656      9.31332        -0.016631      0.268828     -0.097207
      0.89202      7.59769      9.84076         0.101301     -0.123894      0.144232
      3.19223      9.60363     10.17827        -0.202663     -0.155324      0.204971
      3.07520      1.99488     10.17075         0.288472      0.237404     -0.041619
      0.85486      4.91613     10.74695        -0.114088      0.033462      0.093501
      3.04797      6.80042     10.99373         0.049674      0.103728      0.016265
      0.60104      9.75422     11.72090         0.148879     -0.190747      0.070157
      0.18410      2.19230     12.13754         0.163879      0.179586     -0.022585
      3.57541      4.25840     12.27236         0.242898      0.031789     -0.348634
      1.16802      7.32402     12.86127        -0.280568      0.077425     -0.143973
      3.09500      8.92896     13.00582        -0.015983     -0.185731      0.232608
      2.61672      2.04786     13.68004        -0.609268     -0.334213      0.169214
      3.67077      6.51600     14.20340         0.137324     -0.194298      0.158536
      0.61314      4.24568     14.22121        -0.017977      0.155421      0.186759
      1.08924      9.42491     14.92368         0.056297     -0.022019      0.075321
      0.12992      1.72021     14.97426         0.028594      0.022253     -0.084978
      3.18704      4.02829     15.11435         0.254654      0.347495      0.167060
      1.10139      6.77014     15.71683        -0.146564     -0.068221      0.168463
      3.37493      8.81416     15.80135         0.005716     -0.173821     -0.031449
      2.48885      1.90236     16.58307         0.004846      0.028010     -0.076287
      0.39209      4.21585     17.04900         0.106665     -0.026281     -0.263595
      3.82918      6.22265     17.17066        -0.100713      0.061485     -0.199258
      1.39865      9.29676     17.72899         0.021724      0.028349     -0.038610
      0.12525      1.05260     17.84017        -0.098921     -0.126657      0.007700
      2.84764      3.99751     18.37258        -0.473100     -0.174835      0.285741
     -1.01202      8.41660     19.07467         0.092187      0.058165     -0.103780
      0.71618      6.21203     19.30922         0.106358     -0.053234     -0.073589
      3.05307      1.61453     19.76693         0.075181     -0.073658      0.095576
      0.27599      3.65675     19.69312        -0.001102      0.004940     -0.068219
      3.37136      5.81538     19.96152        -0.105121     -0.307965     -0.506797
      1.50287      8.57788     20.59458         0.109756      0.159487     -0.319854
      0.36264      0.82536     20.74255        -0.272444      0.120478     -0.432648
      2.47534      3.72215     21.41043         0.007362     -0.036274     -0.322830
      3.89608      1.01824      8.46253         0.668439      0.094537     -0.467709
      4.04179      2.93482     13.58107         0.475868      0.137272     -0.410354
     -0.70557      4.94404     18.51651         0.303982      0.356775      0.515701
     -0.23163      3.96355      7.65707         0.030262     -0.010641      0.321220
     -0.52362      8.45152      8.61159        -0.407688      0.085691     -0.016123
      1.48934      1.08332     10.43302        -0.220428     -0.069193      0.020270
     -0.35366      6.08933     12.28259         0.085956     -0.201788     -0.374108
      1.36093      0.43497     13.55668         0.033155      0.012290     -0.422730
      1.63798      3.04507     15.35225        -0.082514     -0.257087      0.169492
     -0.12195      8.06674     17.20013         0.026787     -0.061923      0.178938
      1.60769      2.29366     18.46811         0.019083     -0.003485     -0.059352
      1.80673      4.84455     20.14005        -0.063939      0.052029      0.072887
      2.06416      5.93139      9.37490         0.193878      0.370311     -0.351606
     -0.52644      3.41531     10.67965        -0.108185     -0.230376      0.120795
      2.03129      8.47445     11.34886         0.002895      0.077997     -0.302650
      2.21657      7.81021     14.47901        -0.078642      0.439539     -0.437259
     -0.34014      5.34547     15.55870         0.018150      0.088208      0.419183
      3.92386      0.63179     16.24947         0.008747     -0.171089      0.474582
      2.45385      9.76504     19.39162        -0.014425     -0.059106      0.324413
     -0.18039      7.49491     20.64433         0.221998      0.133926     -0.177000
      4.15274      2.55788     21.21167        -0.017243     -0.079305     -0.367272
 -----------------------------------------------------------------------------------
    total drift:                               -0.009098     -0.009083     -0.029438
```

The slab's point 2:

```
       N       E                     dE             d eps       ncg     rms          rms(c)
DAV:   1    -0.655035621193E+03   -0.65504E+03   -0.39258E+03 19376   0.525E+02    0.190E+01
DAV:   2    -0.731407905532E+03   -0.76372E+02   -0.72535E+02 21984   0.170E+02    0.101E+01
DAV:   3    -0.739704006441E+03   -0.82961E+01   -0.86625E+01 22000   0.717E+01    0.765E+00
DAV:   4    -0.741204924859E+03   -0.15009E+01   -0.17184E+01 22016   0.333E+01    0.672E+00
DAV:   5    -0.741321251916E+03   -0.11633E+00   -0.45462E+00 22016   0.176E+01    0.537E+00
DAV:   6    -0.741189284275E+03    0.13197E+00   -0.21973E+00 21936   0.125E+01    0.342E+00
DAV:   7    -0.741235063343E+03   -0.45779E-01   -0.97656E-01 22016   0.806E+00    0.208E+00
DAV:   8    -0.741253157049E+03   -0.18094E-01   -0.30631E-01 22016   0.427E+00    0.146E+00
DAV:   9    -0.741268430391E+03   -0.15273E-01   -0.15872E-01 22008   0.340E+00    0.130E+00
DAV:  10    -0.741273627496E+03   -0.51971E-02   -0.11841E-01 21064   0.285E+00    0.826E-01
DAV:  11    -0.741276130107E+03   -0.25026E-02   -0.44528E-02 21904   0.173E+00    0.494E-01
DAV:  12    -0.741277286552E+03   -0.11564E-02   -0.15320E-02 21376   0.106E+00    0.424E-01
DAV:  13    -0.741277580834E+03   -0.29428E-03   -0.79399E-03 21392   0.606E-01    0.254E-01
DAV:  14    -0.741277914778E+03   -0.33394E-03   -0.31517E-03 20536   0.454E-01    0.154E-01
DAV:  15    -0.741278227942E+03   -0.31316E-03   -0.17777E-03 19376   0.271E-01    0.105E-01
DAV:  16    -0.741278357140E+03   -0.12920E-03   -0.62437E-04 15784   0.232E-01    0.468E-02
DAV:  17    -0.741278519304E+03   -0.16216E-03   -0.40291E-04 15216   0.136E-01    0.329E-02
DAV:  18    -0.741278655457E+03   -0.13615E-03   -0.16259E-04 12848   0.114E-01    0.149E-02
DAV:  19    -0.741278836228E+03   -0.18077E-03   -0.86373E-05 10808   0.747E-02    0.216E-02
DAV:  20    -0.741279049790E+03   -0.21356E-03   -0.42798E-05  9856   0.721E-02    0.972E-03
DAV:  21    -0.741279171591E+03   -0.12180E-03   -0.41358E-05  9984   0.535E-02    0.756E-03
DAV:  22    -0.741279344339E+03   -0.17275E-03   -0.27835E-05  9400   0.556E-02    0.694E-03
DAV:  23    -0.741279486295E+03   -0.14196E-03   -0.35922E-05  9544   0.475E-02    0.465E-03
DAV:  24    -0.741279608971E+03   -0.12268E-03   -0.45088E-05  9704   0.511E-02    0.412E-03
DAV:  25    -0.741279712480E+03   -0.10351E-03   -0.45635E-05  9688   0.445E-02    0.468E-03
DAV:  26    -0.741279758667E+03   -0.46188E-04   -0.18998E-05  9040   0.445E-02    0.382E-03
DAV:  27    -0.741279803574E+03   -0.44907E-04   -0.30624E-05  9208   0.405E-02    0.333E-03
DAV:  28    -0.741279816706E+03   -0.13133E-04   -0.10929E-05  8816   0.392E-02
   1 F= -.74127982E+03 E0= -.74127693E+03  d E =-.576373E-02  mag=    41.0000

  FREE ENERGIE OF THE ION-ELECTRON SYSTEM (eV)
  ---------------------------------------------------
  free  energy   TOTEN  =      -741.27981671 eV

  energy  without entropy=     -741.27405298  energy(sigma->0) =     -741.27693484

 dipolmoment           0.000000      0.000000     -0.105148 electrons x Angstroem
```

The slab's point 3, which is its lowest:

```
       N       E                     dE             d eps       ncg     rms          rms(c)
DAV:   1    -0.714454858877E+03   -0.71445E+03   -0.88128E+02 15416   0.171E+02    0.145E+01
DAV:   2    -0.739420974459E+03   -0.24966E+02   -0.23355E+02 21984   0.953E+01    0.787E+00
DAV:   3    -0.741638967294E+03   -0.22180E+01   -0.33877E+01 21360   0.525E+01    0.633E+00
DAV:   4    -0.741859244301E+03   -0.22028E+00   -0.68862E+00 22016   0.192E+01    0.535E+00
DAV:   5    -0.741687559649E+03    0.17168E+00   -0.15716E+00 22016   0.103E+01    0.462E+00
DAV:   6    -0.741511840062E+03    0.17572E+00   -0.62637E-01 22016   0.612E+00    0.388E+00
DAV:   7    -0.741357431439E+03    0.15441E+00   -0.60071E-01 22016   0.560E+00    0.323E+00
DAV:   8    -0.741404937512E+03   -0.47506E-01   -0.38713E-01 22000   0.476E+00    0.268E+00
DAV:   9    -0.741333307457E+03    0.71630E-01   -0.11413E-01 20880   0.433E+00    0.198E+00
DAV:  10    -0.741311919829E+03    0.21388E-01   -0.32838E-01 21344   0.434E+00    0.227E+00
DAV:  11    -0.741297482334E+03    0.14437E-01   -0.21052E-01 21888   0.297E+00    0.954E-01
DAV:  12    -0.741302151699E+03   -0.46694E-02   -0.79382E-02 21752   0.209E+00    0.627E-01
DAV:  13    -0.741303584210E+03   -0.14325E-02   -0.17926E-02 21776   0.101E+00    0.498E-01
DAV:  14    -0.741303146295E+03    0.43792E-03   -0.72480E-03 21064   0.860E-01    0.382E-01
DAV:  15    -0.741303321913E+03   -0.17562E-03   -0.64594E-03 20552   0.546E-01    0.233E-01
DAV:  16    -0.741303600846E+03   -0.27893E-03   -0.20116E-03 20400   0.404E-01    0.128E-01
DAV:  17    -0.741303612874E+03   -0.12028E-04   -0.79530E-04 18936   0.238E-01    0.628E-02
DAV:  18    -0.741303666508E+03   -0.53634E-04   -0.42877E-04 12656   0.181E-01    0.113E-01
DAV:  19    -0.741303700940E+03   -0.34432E-04   -0.27641E-04 12296   0.154E-01    0.260E-02
DAV:  20    -0.741303708405E+03   -0.74649E-05   -0.12149E-04 12272   0.763E-02
   1 F= -.74130371E+03 E0= -.74130006E+03  d E =-.729963E-02  mag=    41.0000

  FREE ENERGIE OF THE ION-ELECTRON SYSTEM (eV)
  ---------------------------------------------------
  free  energy   TOTEN  =      -741.30370841 eV

  energy  without entropy=     -741.29640877  energy(sigma->0) =     -741.30005859

 dipolmoment           0.000000      0.000000     -0.087234 electrons x Angstroem

 POSITION                                       TOTAL-FORCE (eV/Angst)
 -----------------------------------------------------------------------------------
      3.16159      9.69347      7.72756         0.168765      0.015445     -0.065859
      3.65950      2.28049      7.43340        -0.063543     -0.015450     -0.164821
      1.10225      5.23688      7.93850         0.072180      0.083828      0.046030
      3.30799      7.00320      8.35511        -0.204318      0.074623     -0.054227
      2.33301      0.16183      8.71065        -0.165083     -0.113416      0.016478
      3.43810      4.48315      9.33442         0.044638      0.004852      0.113609
      0.46884      2.35228      9.33829        -0.035393      0.116962     -0.002758
      0.87388      7.60364      9.88313         0.071845     -0.077263      0.079304
      3.15357      9.63231     10.22492        -0.082761     -0.011710      0.041837
      3.07367      2.00100     10.21773         0.204205      0.159252     -0.019117
      0.84026      4.94512     10.81567         0.019830     -0.059152     -0.031199
      3.05785      6.82910     11.02711        -0.091653      0.041055     -0.078449
      0.57367      9.75341     11.74814         0.179311     -0.122152     -0.107608
      0.18410      2.19230     12.13754         0.336378      0.041094      0.009546
      3.57541      4.25840     12.27236         0.011763      0.137197     -0.048654
      1.16802      7.32402     12.86127        -0.353742      0.069172     -0.004839
      3.09500      8.92896     13.00582        -0.105271     -0.149094      0.292925
      2.61672      2.04786     13.68004        -0.539992     -0.293034      0.111350
      3.67077      6.51600     14.20340         0.121497     -0.172842      0.062991
      0.61314      4.24568     14.22121        -0.035462      0.151128      0.059865
      1.08924      9.42491     14.92368         0.022815     -0.072172      0.026063
      0.12992      1.72021     14.97426         0.015925      0.051840     -0.216394
      3.18704      4.02829     15.11435         0.210149      0.278824      0.054397
      1.10139      6.77014     15.71683        -0.165973      0.030170      0.197415
      3.37493      8.81416     15.80135         0.084899     -0.248889     -0.081295
      2.48885      1.90236     16.58307         0.040782     -0.022923     -0.108314
      0.38471      4.22364     17.01811         0.086769     -0.036169     -0.162346
      3.79368      6.23882     17.13299        -0.056766      0.080162     -0.240401
      1.41575      9.28613     17.70642         0.067689      0.029948      0.000578
      0.14036      1.07060     17.79549        -0.146226     -0.127386     -0.072256
      2.80552      3.98727     18.33439        -0.133487     -0.077561      0.027324
     -0.94182      8.44797     18.98763         0.033352     -0.016810     -0.027014
      0.73894      6.25248     19.17037        -0.072787      0.120101     -0.043677
      3.07521      1.59725     19.71852         0.073425     -0.092366      0.041441
      0.25283      3.70075     19.62350        -0.079893      0.017109      0.001888
      3.35258      5.84051     19.84670         0.224160      0.146851     -0.095887
      1.60093      8.59507     20.53281         0.017091     -0.063103     -0.063138
      0.46258      0.92583     20.55484        -0.102728     -0.025028     -0.178315
      2.47015      3.75120     21.25833         0.162696     -0.086754     -0.139964
      3.85428      1.01479      8.54464         0.102370      0.083768      0.117528
      4.04179      2.93482     13.58107         0.376380      0.144177      0.047637
     -0.74968      4.94862     18.48405         0.187263      0.087527      0.267377
     -0.22526      3.91330      7.78424         0.018570      0.019808      0.007485
     -0.58772      8.47798      8.68635        -0.002790     -0.113657      0.074553
      1.46642      1.11080     10.48284        -0.088988     -0.094303      0.095745
     -0.35366      6.08933     12.28259         0.117107     -0.124859     -0.179490
      1.36093      0.43497     13.55668        -0.047701      0.010907     -0.106867
      1.63798      3.04507     15.35225        -0.122443     -0.208406      0.235597
     -0.07352      8.02449     17.17280         0.034669     -0.016713      0.074809
      1.61244      2.27466     18.46979        -0.057327     -0.021437      0.095087
      1.78158      4.88177     20.03800        -0.127099     -0.135479      0.123078
      2.05597      5.94696      9.43784         0.063624     -0.003996     -0.015851
     -0.52481      3.41894     10.71254        -0.099801      0.038642      0.062625
      2.01087      8.48588     11.36982        -0.044175      0.001735      0.035029
      2.21657      7.81021     14.47901         0.132200      0.526332     -0.334407
     -0.34014      5.34547     15.55870        -0.132533     -0.038987      0.027885
      3.92386      0.63179     16.24947        -0.023295     -0.102122     -0.134723
      2.51585      9.78673     19.33582         0.025285      0.133711      0.114014
     -0.07510      7.52462     20.53026        -0.056757      0.005324      0.075706
      4.15192      2.58443     21.13237        -0.089641      0.041685      0.140672
 -----------------------------------------------------------------------------------
    total drift:                                0.005243     -0.002464     -0.002216

 magnetization (x)

# of ion       s       p       d       f       tot
--------------------------------------------------
    1        0.000  -0.048   0.002   0.000  -0.045
    2        0.000  -0.041   0.003   0.000  -0.037
    3        0.002  -0.012   0.004   0.000  -0.007
    4        0.003   0.008   0.004   0.000   0.014
    5        0.005   0.031   0.004   0.000   0.040
    6        0.008   0.013   0.002   0.000   0.023
    7        0.007  -0.004   0.003   0.000   0.006
    8        0.003   0.004   0.001   0.000   0.008
    9        0.009   0.037   0.002   0.000   0.049
   10        0.002  -0.004   0.004   0.000   0.001
   11        0.006   0.005   0.001   0.000   0.012
   12        0.007   0.022   0.002   0.000   0.031
   13        0.008  -0.006   0.005   0.000   0.007
   14        0.010   0.025   0.003   0.000   0.038
   15        0.004  -0.004   0.004   0.000   0.003
   16        0.005   0.002   0.003   0.000   0.010
   17        0.006   0.007   0.003   0.000   0.015
   18        0.007  -0.060   0.006   0.000  -0.048
   19        0.007   0.006   0.002   0.000   0.015
   20        0.002  -0.026   0.002   0.000  -0.022
   21        0.007   0.030   0.002   0.000   0.039
   22        0.007   0.005   0.003   0.000   0.015
   23        0.002   0.016   0.004   0.000   0.023
   24        0.005   0.009   0.001   0.000   0.015
   25        0.007   0.030   0.002   0.000   0.039
   26        0.008  -0.009   0.005   0.000   0.004
   27        0.008   0.034   0.001   0.000   0.043
   28        0.004  -0.003   0.002   0.000   0.003
   29        0.005  -0.000   0.003   0.000   0.008
   30        0.006   0.004   0.003   0.000   0.013
   31        0.009  -0.022   0.005   0.000  -0.008
   32        0.005  -0.004   0.002   0.000   0.004
   33        0.003   0.004   0.002   0.000   0.009
   34        0.006   0.021   0.003   0.000   0.029
   35        0.005  -0.011   0.003   0.000  -0.003
   36       -0.000  -0.033   0.003   0.000  -0.030
   37        0.001   0.005   0.000   0.000   0.006
   38        0.001  -0.020   0.000   0.000  -0.018
   39        0.002  -0.009   0.004   0.000  -0.004
   40        0.001   0.002   0.146   0.000   0.150
   41        0.005   0.008   1.063   0.000   1.076
   42        0.003   0.004   0.238   0.000   0.245
   43        0.035   0.023   4.158   0.000   4.216
   44        0.026   0.018   3.646   0.000   3.690
   45        0.024   0.021   3.683   0.001   3.728
   46        0.020   0.023   4.294   0.000   4.338
   47        0.019   0.021   4.321   0.001   4.361
   48        0.023   0.020   3.665   0.000   3.709
   49        0.020   0.023   4.270   0.000   4.313
   50        0.019   0.023   4.308   0.001   4.351
   51        0.031   0.023   3.533   0.000   3.587
   52        0.018   0.020   0.005   0.001   0.044
   53        0.021   0.013   0.001   0.002   0.038
   54        0.020   0.017   0.003   0.002   0.042
   55        0.014   0.012   0.002   0.001   0.030
   56        0.011   0.010   0.000   0.002   0.024
   57        0.020   0.019   0.004   0.001   0.044
   58        0.009   0.010   0.001   0.001   0.021
   59        0.001   0.013   0.002   0.001   0.017
   60       -0.013   0.013   0.000   0.001   0.001
--------------------------------------------------
tot          0.518   0.337  37.454   0.017  38.325
```

The whole job in r²SCAN+rVV10+U, with the crystal's run, took 331 minutes on a machine with 16 CPU cores. For each point the relaxation's driver returned the following. Its force is the largest on a free atom, after the crystal's are taken off.

| Point | Energy (eV) | Work added back (eV) | Largest force (eV/Å) | Surface energy (J/m²) | Expected further fall (J/m²) | Electronic cycles |
| --- | --- | --- | --- | --- | --- | --- |
| 1 | −740.9993 | −0.1201 | 0.783 | 1.2484 | 0.0539 | 26 |
| 2 | −741.2769 | −0.1406 | 0.213 | 1.1988 | 0.0098 | 28 |
| 3 | −741.3001 | −0.1294 | 0.257 | 1.1968 | 0.0097 | 20 |

At the lowest point, γ = (E_slab + W − N e_crystal)/2A = (−741.3001 + (−0.1294) − 60 × (−12.47702))/(2 × 48.14) = 0.07470 eV/Å², or 1.197 J/m². PET-OMat gave 1.148. The largest force on a held atom is 0.64 eV/Å. The relaxation was stopped before it finished, and a further step is expected to gain 0.010 J/m², so this is an upper bound.

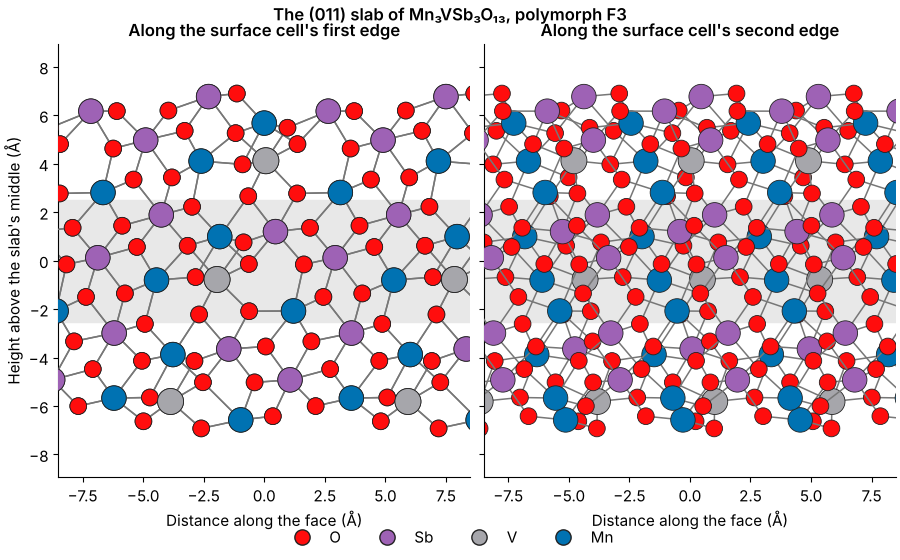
The (011) slab at its lowest point in DFT, seen edge on from two directions, with vacuum above and below. The grey band spans the atoms that were held where the crystal has them.

The crystal has a gap of 1.19 eV, but this slab has none. Its sides differ, so charge may pass between them, which PET-OMat can't test. So this γ is rough and has no error bar.

Once relaxed it has O and Sb outermost on top and O and Mn below. The atom that moved most is O 1, by 0.57 Å. The atoms are numbered in the order of VASP's output. In the table x and y lie in the face and z is the height above the slab's middle, all in Å. The move is from the atom's place in the crystal, and a positive outward move is away from the middle. Neighbours are counted out to the bonds' cutoffs.

| Atom | x | y | z | Move | Outward | Neighbours in the crystal, as cut and relaxed |
| --- | --- | --- | --- | --- | --- | --- |
| O 1 | 4.847 | −0.105 | −6.633 | 0.566 | −0.448 | 3, 1, 2 |
| O 2 | 3.659 | 2.280 | −6.927 | 0.317 | −0.019 | 3, 2, 2 |
| O 3 | 1.102 | 5.237 | −6.422 | 0.224 | +0.065 | 3, 2, 2 |
| O 4 | 3.308 | 7.003 | −6.005 | 0.491 | −0.207 | 3, 2, 2 |
| O 5 | 2.333 | 0.162 | −5.650 | 0.139 | +0.112 | 3, 3, 3 |
| O 6 | 3.438 | 4.483 | −5.026 | 0.083 | +0.011 | 3, 3, 3 |
| O 7 | 0.469 | 2.352 | −5.022 | 0.108 | +0.025 | 3, 3, 4 |
| O 8 | 0.874 | 7.604 | −4.477 | 0.225 | +0.183 | 3, 3, 3 |
| O 9 | 3.154 | 9.632 | −4.135 | 0.129 | −0.108 | 4, 4, 3 |
| O 10 | 3.074 | 2.001 | −4.143 | 0.146 | +0.039 | 3, 3, 3 |
| O 11 | 0.840 | 4.945 | −3.545 | 0.137 | +0.044 | 3, 3, 3 |
| O 12 | 3.058 | 6.829 | −3.333 | 0.124 | −0.083 | 3, 3, 3 |
| O 13 | 0.574 | 9.753 | −2.612 | 0.023 | −0.023 | 3, 3, 3 |
| O 14 | 0.184 | 2.192 | −2.223 | held |  | 3, 3, 3 |
| O 15 | 3.575 | 4.258 | −2.088 | held |  | 3, 3, 3 |
| O 16 | 1.168 | 7.324 | −1.499 | held |  | 3, 3, 3 |
| O 17 | 3.095 | 8.929 | −1.354 | held |  | 3, 3, 3 |
| O 18 | 2.617 | 2.048 | −0.680 | held |  | 3, 3, 3 |
| O 19 | 3.671 | 6.516 | −0.157 | held |  | 3, 3, 3 |
| O 20 | 0.613 | 4.246 | −0.139 | held |  | 3, 3, 3 |
| O 21 | 1.089 | 9.425 | 0.563 | held |  | 3, 3, 3 |
| O 22 | 0.130 | 1.720 | 0.614 | held |  | 4, 4, 4 |
| O 23 | 3.187 | 4.028 | 0.754 | held |  | 3, 3, 3 |
| O 24 | 1.101 | 6.770 | 1.357 | held |  | 3, 3, 3 |
| O 25 | 3.375 | 8.814 | 1.441 | held |  | 3, 3, 3 |
| O 26 | 2.489 | 1.902 | 2.223 | held |  | 3, 3, 3 |
| O 27 | 0.385 | 4.224 | 2.658 | 0.089 | +0.023 | 3, 3, 3 |
| O 28 | 3.794 | 6.239 | 2.773 | 0.032 | +0.003 | 3, 3, 3 |
| O 29 | 1.416 | 9.286 | 3.346 | 0.023 | −0.012 | 3, 3, 3 |
| O 30 | 0.140 | 1.071 | 3.435 | 0.080 | −0.068 | 3, 3, 3 |
| O 31 | 2.806 | 3.987 | 3.974 | 0.208 | −0.203 | 3, 3, 3 |
| O 32 | −0.942 | 8.448 | 4.627 | 0.102 | −0.073 | 3, 3, 3 |
| O 33 | 0.739 | 6.252 | 4.810 | 0.151 | +0.092 | 3, 3, 3 |
| O 34 | 3.075 | 1.597 | 5.358 | 0.095 | −0.063 | 3, 3, 3 |
| O 35 | 0.253 | 3.701 | 5.263 | 0.237 | −0.208 | 4, 4, 4 |
| O 36 | 3.353 | 5.841 | 5.486 | 0.198 | −0.125 | 3, 3, 3 |
| O 37 | 1.601 | 8.595 | 6.173 | 0.299 | −0.042 | 3, 2, 2 |
| O 38 | 0.463 | 0.926 | 6.195 | 0.139 | −0.104 | 3, 2, 2 |
| O 39 | 2.470 | 3.751 | 6.898 | 0.326 | −0.182 | 3, 2, 2 |
| V 40 | 3.854 | 1.015 | −5.816 | 0.187 | +0.179 | 6, 6, 5 |
| V 41 | 4.042 | 2.935 | −0.779 | held |  | 6, 6, 6 |
| V 42 | −0.750 | 4.949 | 4.124 | 0.135 | +0.045 | 6, 6, 6 |
| Mn 43 | −0.225 | 3.913 | −6.576 | 0.556 | −0.359 | 5, 3, 4 |
| Mn 44 | −0.588 | 8.478 | −5.674 | 0.198 | +0.013 | 5, 4, 5 |
| Mn 45 | 1.466 | 1.111 | −3.877 | 0.064 | +0.012 | 6, 6, 6 |
| Mn 46 | −0.354 | 6.089 | −2.078 | held |  | 5, 5, 5 |
| Mn 47 | 1.361 | 0.435 | −0.804 | held |  | 5, 5, 5 |
| Mn 48 | 1.638 | 3.045 | 0.992 | held |  | 6, 6, 6 |
| Mn 49 | −0.074 | 8.024 | 2.812 | 0.061 | +0.033 | 5, 5, 5 |
| Mn 50 | 1.612 | 2.275 | 4.109 | 0.126 | +0.056 | 5, 5, 5 |
| Mn 51 | 1.782 | 4.882 | 5.678 | 0.224 | −0.172 | 6, 5, 5 |
| Sb 52 | 2.056 | 5.947 | −4.922 | 0.216 | +0.184 | 6, 6, 6 |
| Sb 53 | −0.525 | 3.419 | −3.648 | 0.054 | −0.011 | 6, 6, 6 |
| Sb 54 | 2.011 | 8.486 | −2.990 | 0.023 | +0.022 | 6, 6, 6 |
| Sb 55 | 2.217 | 7.810 | 0.119 | held |  | 6, 6, 6 |
| Sb 56 | −0.340 | 5.345 | 1.198 | held |  | 6, 6, 6 |
| Sb 57 | 3.924 | 0.632 | 1.889 | held |  | 6, 6, 6 |
| Sb 58 | 2.516 | 9.787 | 4.976 | 0.072 | −0.001 | 6, 6, 6 |
| Sb 59 | −0.075 | 7.525 | 6.170 | 0.257 | +0.114 | 6, 4, 4 |
| Sb 60 | 4.152 | 2.584 | 6.772 | 0.026 | +0.025 | 6, 4, 4 |

These are the cut slab's bonds that have an atom within 2 Å of the outermost ones, with the same pairs of atoms after relaxing.

| Bond | Count | Mean and range as cut (Å) | Relaxed (Å) |
| --- | --- | --- | --- |
| Mn–O | 16 | 2.075 (1.85 to 2.28) | 2.013 (1.80 to 2.28) |
| Sb–O | 19 | 1.999 (1.95 to 2.05) | 2.029 (1.91 to 2.35) |
| V–O | 8 | 1.995 (1.68 to 2.10) | 1.936 (1.70 to 2.28) |

No surface stress is taken from this slab, since a held atom is under more than 0.5 eV/Å or has lost a neighbour.

#### The (010) face

The slab has 60 atoms in 3 repeats of the crystal, and as cut is 15.1 Å thick between its outermost atoms, with 14.6 Å of vacuum. Its surface cell is 4.913 by 9.427 Å at 101.7°, with an area of 45.34 Å², and its k-mesh is 5×3×1. The cut breaks 4 Sb–O bonds and 3 Mn–O bonds in each surface cell. For speed the projectors are applied in real space, here and in the crystal's run. Its two sides differ, so a dipole correction is applied, and the energy is the mean of the two. The 20 atoms nearest the middle are held.

The crystal itself is calculated first, in a cell with the same surface vectors and a 5×3×5 mesh, so that errors of the mesh cancel. VASP printed:

```
  FREE ENERGIE OF THE ION-ELECTRON SYSTEM (eV)
  ---------------------------------------------------
  free  energy   TOTEN  =      -249.54073598 eV

  energy  without entropy=     -249.54073598  energy(sigma->0) =     -249.54073598

 POSITION                                       TOTAL-FORCE (eV/Angst)
 -----------------------------------------------------------------------------------
      1.19505      8.94692      0.54508        -0.064459      0.074287     -0.185738
      0.80669      7.25551      2.84050         0.216533      0.139963      0.086331
      3.20732      0.62069      3.37521        -0.028125     -0.057018      0.096719
      2.67975      2.63131      0.78624        -0.101491      0.085966     -0.050686
      0.23637      6.32644      0.57861        -0.190752     -0.064007     -0.024935
      2.66207      5.36669      1.50663        -0.082851     -0.036884      0.039472
      0.39406      3.61255      0.36140         0.103280     -0.097512      0.045442
      0.70457      2.01412      2.65927         0.129933      0.050525      0.101849
      2.94798      6.36358      4.50028         0.090461      0.026538     -0.149826
      0.63793      0.04026      4.79583         0.008759     -0.025893     -0.073481
      3.14529      7.91042      2.19548        -0.043869      0.095220      0.040071
      2.63154      3.30272      3.62687        -0.133116     -0.068424     -0.124438
      0.10850      4.67484      2.97047         0.153112     -0.069955     -0.149617
      1.66144      7.13271      0.96126         0.197251      0.035642      0.184652
     -0.78770      4.12243      4.78208        -0.050608     -0.048494      0.046192
     -0.74237      6.29427      2.52532        -0.108080     -0.108853      0.024123
      4.09539      1.26883      1.51740         0.038673      0.027783     -0.001182
      2.19200      8.14164      3.91157        -0.084348      0.008969      0.072685
      1.54351      3.77006      2.01810        -0.045699     -0.023101      0.024433
      1.75312      1.57611      4.29071        -0.004603      0.055248     -0.002067
 -----------------------------------------------------------------------------------
    total drift:                                0.001633     -0.003650      0.000288
```

Its 20 atoms have −249.5407 eV, or −12.47704 eV each, and its largest force is 0.273 eV/Å. Those leftover forces are taken off the slab's, and the work that they do is added back to its energy, so that only the face moves the atoms.

The slab's point 1:

```
       N       E                     dE             d eps       ncg     rms          rms(c)
DAV:   1    -0.752275216309E+03   -0.75228E+03   -0.64608E+01 21176   0.778E+01    0.384E+01
DAV:   2    -0.777196429445E+03   -0.24921E+02   -0.10301E+02 19272   0.177E+02    0.635E+01
DAV:   3    -0.751564238848E+03    0.25632E+02   -0.26515E+01 18736   0.117E+02    0.260E+01
DAV:   4    -0.745094285481E+03    0.64700E+01   -0.25665E+01 20744   0.345E+01    0.181E+01
DAV:   5    -0.743520017477E+03    0.15743E+01   -0.18777E+00 19616   0.176E+01    0.147E+01
DAV:   6    -0.741015785970E+03    0.25042E+01   -0.18533E+00 19784   0.215E+01    0.761E+00
DAV:   7    -0.740729432913E+03    0.28635E+00   -0.13567E+00 21648   0.108E+01    0.531E+00
DAV:   8    -0.740593960894E+03    0.13547E+00   -0.40212E-01 21536   0.640E+00    0.401E+00
DAV:   9    -0.740479840169E+03    0.11412E+00   -0.30723E-01 21464   0.776E+00    0.257E+00
DAV:  10    -0.740426199362E+03    0.53641E-01   -0.39030E-01 20592   0.818E+00    0.124E+00
DAV:  11    -0.740433452269E+03   -0.72529E-02   -0.21896E-01 21984   0.424E+00    0.108E+00
DAV:  12    -0.740418708336E+03    0.14744E-01   -0.44108E-02 21536   0.357E+00    0.133E+00
DAV:  13    -0.740424302375E+03   -0.55940E-02   -0.39889E-02 21816   0.138E+00    0.193E+00
DAV:  14    -0.740484641340E+03   -0.60339E-01   -0.42848E-01 21216   0.317E+00    0.828E+00
DAV:  15    -0.740429038704E+03    0.55603E-01   -0.40751E-02 21768   0.101E+00    0.769E+00
DAV:  16    -0.740437910082E+03   -0.88714E-02   -0.76749E-03 21744   0.694E-01    0.791E+00
DAV:  17    -0.740426971763E+03    0.10938E-01   -0.58317E-03 16424   0.748E-01    0.723E+00
DAV:  18    -0.740433381499E+03   -0.64097E-02   -0.19814E-03 19120   0.258E-01    0.735E+00
DAV:  19    -0.740439428788E+03   -0.60473E-02   -0.20903E-03 15216   0.529E-01    0.750E+00
DAV:  20    -0.740453109859E+03   -0.13681E-01   -0.28336E-02 21256   0.313E+00    0.705E+00
DAV:  21    -0.740408508703E+03    0.44601E-01   -0.18701E-01 21536   0.300E+00    0.230E+00
DAV:  22    -0.740453292326E+03   -0.44784E-01   -0.45775E-02 21632   0.196E+00    0.484E+00
DAV:  23    -0.740429021703E+03    0.24271E-01   -0.15802E-02 19240   0.971E-01    0.348E+00
DAV:  24    -0.740427745640E+03    0.12761E-02   -0.33940E-02 18816   0.183E+00    0.114E+00
DAV:  25    -0.740436942514E+03   -0.91969E-02   -0.14870E-02 20640   0.974E-01    0.561E-01
DAV:  26    -0.740439912155E+03   -0.29696E-02   -0.48852E-03 20952   0.504E-01    0.724E-01
DAV:  27    -0.740439960293E+03   -0.48138E-04   -0.41245E-03 17864   0.795E-01    0.287E-01
DAV:  28    -0.740440426994E+03   -0.46670E-03   -0.28840E-03 20504   0.433E-01    0.306E-01
DAV:  29    -0.740439896811E+03    0.53018E-03   -0.14015E-03 18488   0.360E-01    0.307E-01
DAV:  30    -0.740439004729E+03    0.89208E-03   -0.13384E-03 17992   0.300E-01    0.365E-01
DAV:  31    -0.740440608236E+03   -0.16035E-02   -0.86878E-04 15048   0.429E-01    0.319E-01
DAV:  32    -0.740441303624E+03   -0.69539E-03   -0.52111E-04 16512   0.145E-01    0.295E-01
DAV:  33    -0.740441938447E+03   -0.63482E-03   -0.27365E-04 11336   0.119E-01    0.280E-01
DAV:  34    -0.740443827443E+03   -0.18890E-02   -0.38817E-03 17144   0.379E-01    0.244E-01
DAV:  35    -0.740444369023E+03   -0.54158E-03   -0.10087E-03 17840   0.338E-01    0.225E-01
DAV:  36    -0.740444702895E+03   -0.33387E-03   -0.54856E-04 17848   0.192E-01    0.212E-01
DAV:  37    -0.740445034711E+03   -0.33182E-03   -0.32473E-04 11840   0.183E-01    0.877E-02
DAV:  38    -0.740445396873E+03   -0.36216E-03   -0.33507E-04 14400   0.175E-01    0.380E-02
DAV:  39    -0.740445693995E+03   -0.29712E-03   -0.27415E-04 14280   0.122E-01    0.388E-02
DAV:  40    -0.740445870892E+03   -0.17690E-03   -0.11966E-04 12400   0.834E-02    0.656E-02
DAV:  41    -0.740446018050E+03   -0.14716E-03   -0.50267E-05 10104   0.701E-02    0.474E-02
DAV:  42    -0.740446224821E+03   -0.20677E-03   -0.51763E-05 10384   0.545E-02    0.346E-02
DAV:  43    -0.740446350959E+03   -0.12614E-03   -0.72813E-05 10920   0.732E-02    0.257E-02
DAV:  44    -0.740446425191E+03   -0.74232E-04   -0.22056E-05  9368   0.510E-02    0.248E-02
DAV:  45    -0.740446476798E+03   -0.51607E-04   -0.15652E-05  9128   0.452E-02    0.154E-02
DAV:  46    -0.740446526008E+03   -0.49210E-04   -0.17213E-05  9128   0.451E-02    0.224E-02
DAV:  47    -0.740446582072E+03   -0.56064E-04   -0.18834E-05  9320   0.421E-02    0.116E-02
DAV:  48    -0.740446617239E+03   -0.35167E-04   -0.14584E-05  9152   0.439E-02    0.387E-03
DAV:  49    -0.740446632591E+03   -0.15352E-04   -0.15854E-05  9136   0.386E-02
   1 F= -.74044663E+03 E0= -.74044369E+03  d E =-.588854E-02  mag=    43.0000

  FREE ENERGIE OF THE ION-ELECTRON SYSTEM (eV)
  ---------------------------------------------------
  free  energy   TOTEN  =      -740.44663259 eV

  energy  without entropy=     -740.44074405  energy(sigma->0) =     -740.44368832

 dipolmoment           0.000000      0.000000      0.577645 electrons x Angstroem

 POSITION                                       TOTAL-FORCE (eV/Angst)
 -----------------------------------------------------------------------------------
      2.79741      0.16008      7.05683         0.056599      0.367737      0.379976
      2.95525      3.03251      7.34235        -0.082637     -0.247411      0.385383
      2.89739      5.97688      8.44178         0.136632     -0.204680      0.230840
      0.48002      0.39521      8.49486         0.064021      0.083915     -0.088556
      0.83058      2.86308      9.28563         0.098107     -0.141846     -0.066667
      1.63485      7.97575      9.32611         0.075440      0.250121     -0.290305
      0.45965      5.50970      9.52000        -0.526151     -0.458758     -0.108287
      2.98304      1.61974      9.93520        -0.067849      0.076909     -0.323694
      2.90715      4.47645     10.57952        -0.139317     -0.146907     -0.014186
      3.37412      7.05726     11.21601         0.063612      0.008156     -0.077177
      0.93110      1.11621     11.69498         0.113401      0.086280     -0.075662
      1.08160      6.37473     11.78652         0.079733      0.082870     -0.065984
      0.34347      3.78606     11.99314         0.119377     -0.035516     -0.204452
      1.52215      8.95273     12.43724         0.056804     -0.194639     -0.316778
      2.86327      2.40521     12.68889        -0.241355     -0.022086     -0.299958
      3.17970      5.46607     13.56231         0.245227      0.195661     -0.832114
     -1.04724      8.37230     13.85786         0.042291     -0.044843     -0.388452
      0.85751      1.81754     14.58067         0.028166     -0.153660     -0.423103
      1.65851      7.15191     14.76434        -0.183603      0.247365     -0.570325
      0.69983      4.53143     14.79787        -0.530074     -0.289737     -0.265609
      3.14320      0.83630     15.00550        -0.112897     -0.010530     -0.478729
      3.12553      3.57168     15.72589        -0.167093     -0.095158     -0.422996
      3.60875      6.11541     16.41474        -0.326353      0.004378      0.109697
      1.16802      0.21911     16.87853         0.450573      0.108337     -0.036582
      1.27014      5.46050     17.05977         0.631395      0.241689      0.374515
      0.57195      2.87983     17.18973         0.178390      0.071418     -0.224585
      1.77034      7.99559     17.67204        -0.069818      0.028323      0.057996
      3.14083      1.52284     17.83755        -0.205560     -0.086507     -0.174970
      3.56648      4.56618     18.67319         0.197487      0.030967     -0.525571
     -0.81361      7.50710     19.04957         0.025514     -0.002247     -0.021830
      1.02604      1.02947     19.65319         0.113377     -0.170791      0.103033
      1.99069      6.30026     20.11300        -0.066877      0.085033     -0.054839
      1.12152      3.70952     20.15501        -0.415625     -0.165770      0.231979
      3.33925      0.01762     20.23288        -0.088813      0.078629     -0.163881
      3.27819      2.70262     21.19327        -0.036861     -0.175968      0.010543
      3.80519      5.12653     21.72505        -0.208702     -0.294123     -0.473837
     -0.46803      8.66441     22.11729        -0.112972      0.307389     -0.484978
      1.35172      4.75634     22.55663         0.413707     -0.116027     -1.080272
      0.78388      2.04894     22.56993         0.285583     -0.018627     -0.586971
      1.93711      6.22552      9.87273         0.610042     -0.036129      0.103259
      2.12489      5.33769     15.18053         0.598983      0.127622      1.130496
      2.22120      4.70813     21.06968        -0.163535     -0.025158      0.553391
     -0.81584      4.16414      8.57374        -0.262903      0.231174      0.324303
      4.40586      0.22027     10.55187         0.007878     -0.048412      0.085571
     -0.49193      5.41858     11.54703        -0.182233     -0.050897      0.115689
     -0.55597      3.22492     13.84410         0.108053      0.133271      0.286331
      2.64195      8.70336     15.73666         0.066357     -0.148146      0.824962
     -0.27891      4.49926     16.74458        -0.295103      0.076557      0.374921
     -0.37960      2.63608     19.08759         0.058713      0.056243      0.135545
      3.01772      7.94317     20.92685         0.153611     -0.005556      0.015107
     -0.07952      3.60990     22.05515        -0.256074      0.027795      0.051935
      2.43544      8.21019      7.48315        -0.154469      0.227923      0.477152
      2.04530      1.59677      8.18981         0.176279      0.020855      0.140477
      1.79247      2.86788     11.06878        -0.020944      0.082232      0.294286
      2.42373      7.24414     12.97359        -0.017734     -0.365625      0.159155
      1.98484      0.67860     13.35274        -0.043168      0.276759      0.550902
      2.00696      1.97504     16.23736        -0.013783     -0.001661      1.176104
      2.68860      6.25188     18.22029        -0.025824      0.045220      0.082411
      0.32694      9.04728     18.53199         0.054382     -0.037961      0.083418
      2.00387      1.11669     21.38786        -0.291409      0.134547      0.291975
 -----------------------------------------------------------------------------------
    total drift:                                0.019848      0.000510      0.012405
```

The slab's point 2:

```
       N       E                     dE             d eps       ncg     rms          rms(c)
DAV:   1    -0.615869972030E+03   -0.61587E+03   -0.51244E+03 19392   0.625E+02    0.248E+01
DAV:   2    -0.725782754732E+03   -0.10991E+03   -0.10702E+03 22016   0.215E+02    0.144E+01
DAV:   3    -0.738331380782E+03   -0.12549E+02   -0.13076E+02 22016   0.921E+01    0.878E+00
DAV:   4    -0.740560935953E+03   -0.22296E+01   -0.24664E+01 22016   0.386E+01    0.691E+00
DAV:   5    -0.740750314250E+03   -0.18938E+00   -0.58821E+00 21952   0.252E+01    0.474E+00
DAV:   6    -0.740626716529E+03    0.12360E+00   -0.25098E+00 22000   0.203E+01    0.297E+00
DAV:   7    -0.740781401691E+03   -0.15469E+00   -0.16649E+00 21984   0.986E+00    0.302E+00
DAV:   8    -0.740814707018E+03   -0.33305E-01   -0.40238E-01 22016   0.528E+00    0.236E+00
DAV:   9    -0.740885242799E+03   -0.70536E-01   -0.82155E-01 21440   0.614E+00    0.686E+00
DAV:  10    -0.740797643905E+03    0.87599E-01   -0.62461E-01 21984   0.445E+00    0.133E+00
DAV:  11    -0.740836571925E+03   -0.38928E-01   -0.11157E-01 21536   0.276E+00    0.936E-01
DAV:  12    -0.740840263999E+03   -0.36921E-02   -0.31427E-02 21904   0.165E+00    0.854E-01
DAV:  13    -0.740840444259E+03   -0.18026E-03   -0.10129E-02 21968   0.898E-01    0.796E-01
DAV:  14    -0.740840003175E+03    0.44108E-03   -0.64379E-03 21536   0.112E+00    0.266E-01
DAV:  15    -0.740840840332E+03   -0.83716E-03   -0.40215E-03 20544   0.591E-01    0.278E-01
DAV:  16    -0.740840844385E+03   -0.40536E-05   -0.17895E-03 21440   0.342E-01    0.114E-01
DAV:  17    -0.740840881269E+03   -0.36883E-04   -0.58613E-04 17008   0.208E-01    0.106E-01
DAV:  18    -0.740841041932E+03   -0.16066E-03   -0.44637E-04 17144   0.147E-01    0.773E-02
DAV:  19    -0.740841244614E+03   -0.20268E-03   -0.18953E-04 14896   0.132E-01    0.790E-02
DAV:  20    -0.740841482431E+03   -0.23782E-03   -0.19730E-04 14864   0.984E-02    0.308E-02
DAV:  21    -0.740841640539E+03   -0.15811E-03   -0.54223E-05 10408   0.999E-02    0.748E-02
DAV:  22    -0.740841869569E+03   -0.22903E-03   -0.47854E-05 10032   0.781E-02    0.329E-02
DAV:  23    -0.740842041195E+03   -0.17163E-03   -0.56243E-05 10816   0.534E-02    0.209E-02
DAV:  24    -0.740842206658E+03   -0.16546E-03   -0.29614E-05  9696   0.564E-02    0.110E-02
DAV:  25    -0.740842455957E+03   -0.24930E-03   -0.89479E-05 11256   0.511E-02    0.183E-02
DAV:  26    -0.740842597054E+03   -0.14110E-03   -0.46302E-05 10384   0.546E-02    0.173E-02
DAV:  27    -0.740842709615E+03   -0.11256E-03   -0.44992E-05 10000   0.466E-02    0.168E-02
DAV:  28    -0.740842786308E+03   -0.76693E-04   -0.34052E-05  9832   0.496E-02    0.678E-03
DAV:  29    -0.740842815431E+03   -0.29123E-04   -0.23834E-05  9336   0.424E-02    0.621E-03
DAV:  30    -0.740842832662E+03   -0.17230E-04   -0.10634E-05  8936   0.430E-02
   1 F= -.74084283E+03 E0= -.74083930E+03  d E =-.705735E-02  mag=    43.0000

  FREE ENERGIE OF THE ION-ELECTRON SYSTEM (eV)
  ---------------------------------------------------
  free  energy   TOTEN  =      -740.84283266 eV

  energy  without entropy=     -740.83577532  energy(sigma->0) =     -740.83930399

 dipolmoment           0.000000      0.000000      0.465516 electrons x Angstroem
```

The slab's point 3:

```
       N       E                     dE             d eps       ncg     rms          rms(c)
DAV:   1    -0.701491408161E+03   -0.70149E+03   -0.14207E+03 17520   0.267E+02    0.120E+01
DAV:   2    -0.737318600004E+03   -0.35827E+02   -0.35309E+02 21984   0.106E+02    0.712E+00
DAV:   3    -0.740377012155E+03   -0.30584E+01   -0.34756E+01 21720   0.529E+01    0.605E+00
DAV:   4    -0.740903166696E+03   -0.52615E+00   -0.67489E+00 22016   0.190E+01    0.442E+00
DAV:   5    -0.740945678940E+03   -0.42512E-01   -0.15091E+00 22016   0.952E+00    0.408E+00
DAV:   6    -0.740919553159E+03    0.26126E-01   -0.64663E-01 21936   0.642E+00    0.396E+00
DAV:   7    -0.740817699374E+03    0.10185E+00   -0.43963E-01 21936   0.526E+00    0.249E+00
DAV:   8    -0.740826542129E+03   -0.88428E-02   -0.27576E-01 21936   0.380E+00    0.180E+00
DAV:   9    -0.740837814369E+03   -0.11272E-01   -0.10213E-01 21072   0.388E+00    0.186E+00
DAV:  10    -0.740832167239E+03    0.56471E-02   -0.40313E-02 21696   0.230E+00    0.667E-01
DAV:  11    -0.740838035613E+03   -0.58684E-02   -0.33205E-02 21568   0.125E+00    0.127E+00
DAV:  12    -0.740837920662E+03    0.11495E-03   -0.26350E-02 20944   0.169E+00    0.101E+00
DAV:  13    -0.740836701065E+03    0.12196E-02   -0.47937E-03 20944   0.992E-01    0.418E-01
DAV:  14    -0.740836987319E+03   -0.28625E-03   -0.25576E-03 21632   0.384E-01    0.224E-01
DAV:  15    -0.740837083534E+03   -0.96215E-04   -0.91071E-04 18632   0.230E-01    0.117E-01
DAV:  16    -0.740837188182E+03   -0.10465E-03   -0.39587E-04 16920   0.161E-01    0.701E-02
DAV:  17    -0.740837250619E+03   -0.62436E-04   -0.13000E-04 12056   0.105E-01    0.686E-02
DAV:  18    -0.740837298556E+03   -0.47938E-04   -0.81921E-05 11384   0.110E-01    0.478E-02
DAV:  19    -0.740837360136E+03   -0.61579E-04   -0.32366E-05 10104   0.745E-02    0.868E-03
DAV:  20    -0.740837371854E+03   -0.11718E-04   -0.19353E-05  9376   0.540E-02
   1 F= -.74083737E+03 E0= -.74083378E+03  d E =-.718778E-02  mag=    43.0000

  FREE ENERGIE OF THE ION-ELECTRON SYSTEM (eV)
  ---------------------------------------------------
  free  energy   TOTEN  =      -740.83737185 eV

  energy  without entropy=     -740.83018407  energy(sigma->0) =     -740.83377796

 dipolmoment           0.000000      0.000000      0.469341 electrons x Angstroem
```

The slab's point 4, which is its lowest:

```
       N       E                     dE             d eps       ncg     rms          rms(c)
DAV:   1    -0.673957474925E+03   -0.67396E+03   -0.17563E+03 15480   0.230E+02    0.219E+01
DAV:   2    -0.735963187575E+03   -0.62006E+02   -0.53016E+02 21672   0.140E+02    0.153E+01
DAV:   3    -0.741225461756E+03   -0.52623E+01   -0.95295E+01 21096   0.827E+01    0.103E+01
DAV:   4    -0.742041856421E+03   -0.81639E+00   -0.16441E+01 21960   0.379E+01    0.831E+00
DAV:   5    -0.741851987049E+03    0.18987E+00   -0.37074E+00 21792   0.173E+01    0.817E+00
DAV:   6    -0.741883756814E+03   -0.31770E-01   -0.14209E+00 22016   0.899E+00    0.716E+00
DAV:   7    -0.741550874563E+03    0.33288E+00   -0.49398E-01 21712   0.680E+00    0.665E+00
DAV:   8    -0.741219445581E+03    0.33143E+00   -0.10645E+00 21616   0.844E+00    0.595E+00
DAV:   9    -0.740873701733E+03    0.34574E+00   -0.11723E+00 22016   0.861E+00    0.427E+00
DAV:  10    -0.740923960442E+03   -0.50259E-01   -0.77951E-01 22000   0.724E+00    0.369E+00
DAV:  11    -0.740873057415E+03    0.50903E-01   -0.22446E-01 21680   0.478E+00    0.284E+00
DAV:  12    -0.740860076182E+03    0.12981E-01   -0.20693E-01 21096   0.580E+00    0.169E+00
DAV:  13    -0.740858228315E+03    0.18479E-02   -0.10458E-01 21800   0.378E+00    0.147E+00
DAV:  14    -0.740857379138E+03    0.84918E-03   -0.40649E-02 21872   0.178E+00    0.868E-01
DAV:  15    -0.740858389500E+03   -0.10104E-02   -0.14555E-02 21632   0.946E-01    0.393E-01
DAV:  16    -0.740860078001E+03   -0.16885E-02   -0.59833E-03 20936   0.941E-01    0.715E-01
DAV:  17    -0.740859115969E+03    0.96203E-03   -0.27563E-03 20792   0.614E-01    0.160E-01
DAV:  18    -0.740859658685E+03   -0.54272E-03   -0.24066E-03 20528   0.373E-01    0.116E-01
DAV:  19    -0.740859746074E+03   -0.87389E-04   -0.68560E-04 20320   0.217E-01    0.697E-02
DAV:  20    -0.740859884137E+03   -0.13806E-03   -0.23158E-04 13576   0.111E-01    0.755E-02
DAV:  21    -0.740859974033E+03   -0.89895E-04   -0.12630E-04 13224   0.155E-01    0.319E-02
DAV:  22    -0.740860024527E+03   -0.50494E-04   -0.10753E-04 13272   0.849E-02    0.330E-02
DAV:  23    -0.740860073160E+03   -0.48633E-04   -0.30181E-05 10288   0.676E-02    0.261E-02
DAV:  24    -0.740860120973E+03   -0.47812E-04   -0.19997E-05  9296   0.639E-02    0.545E-02
DAV:  25    -0.740860139749E+03   -0.18776E-04   -0.80625E-05 11528   0.662E-02    0.285E-02
DAV:  26    -0.740860139473E+03    0.27548E-06   -0.16850E-05  9320   0.517E-02
   1 F= -.74086014E+03 E0= -.74085706E+03  d E =-.616309E-02  mag=    43.0000

  FREE ENERGIE OF THE ION-ELECTRON SYSTEM (eV)
  ---------------------------------------------------
  free  energy   TOTEN  =      -740.86013947 eV

  energy  without entropy=     -740.85397638  energy(sigma->0) =     -740.85705793

 dipolmoment           0.000000      0.000000      0.418805 electrons x Angstroem

 POSITION                                       TOTAL-FORCE (eV/Angst)
 -----------------------------------------------------------------------------------
      3.03885      0.43352      7.12259        -0.125986     -0.045626      0.095166
      2.90714      3.21003      7.53786         0.042144     -0.026747     -0.008289
      3.03777      6.01555      8.54721         0.194678     -0.221467     -0.345665
      0.65159      0.33912      8.58224        -0.005196      0.042590     -0.030242
      0.78915      2.82978      9.36415         0.059103     -0.013901     -0.017238
      1.65919      8.00320      9.34801        -0.032541      0.192928     -0.156463
      0.53057      5.44194      9.55812        -0.424050     -0.187498     -0.112116
      3.02426      1.67514      9.99263        -0.115879      0.113418     -0.037567
      2.91820      4.48292     10.63855        -0.055378     -0.119857      0.041021
      3.39967      7.05790     11.23605        -0.032591      0.095426      0.066769
      0.93180      1.13191     11.70710         0.153610      0.058101      0.137381
      1.07690      6.40211     11.80070         0.171277      0.134877      0.199121
      0.35050      3.81230     12.03904         0.157202     -0.117730     -0.132140
      1.52215      8.95273     12.43724         0.022904     -0.091256     -0.145091
      2.86327      2.40521     12.68889        -0.035362     -0.059959      0.212696
      3.17970      5.46607     13.56231         0.250633      0.169830     -0.709442
     -1.04724      8.37230     13.85786         0.036496     -0.019912     -0.288301
      0.85751      1.81754     14.58067         0.054781     -0.159375     -0.270324
      1.65851      7.15191     14.76434        -0.153191      0.252279     -0.478358
      0.69983      4.53143     14.79787        -0.417728     -0.229866     -0.220208
      3.14320      0.83630     15.00550        -0.114175      0.007579     -0.350356
      3.12553      3.57168     15.72589        -0.213535     -0.194304     -0.398624
      3.60875      6.11541     16.41474        -0.151928      0.102873     -0.173707
      1.16802      0.21911     16.87853         0.220460     -0.046480     -0.303760
      1.27014      5.46050     17.05977         0.334240      0.166413      0.092062
      0.57195      2.87983     17.18973         0.175117     -0.004004     -0.327202
      1.76078      7.99913     17.64456        -0.035480     -0.044672      0.111045
      3.11939      1.49645     17.83541        -0.083824     -0.037229     -0.054601
      3.49641      4.51008     18.59108         0.085389     -0.018176     -0.091755
     -0.84324      7.45312     19.03659         0.004237     -0.026583     -0.063446
      0.94107      0.96840     19.56218         0.055332     -0.053652      0.032688
      1.85806      6.25001     20.00320        -0.065543      0.055594     -0.163945
      0.94811      3.60224     20.03516        -0.266052     -0.121580     -0.088831
      1.33266      9.19708     20.21867        -0.104578      0.097172     -0.047072
      3.13839      2.64666     21.07607        -0.050464     -0.026822      0.002017
      3.69207      5.06552     21.46047        -0.063634      0.074099      0.010402
     -0.66167      8.66302     22.00175         0.127476      0.058473      0.092462
      1.23468      4.71520     22.31489         0.185098      0.100648      0.072041
      0.65312      2.05183     22.44326         0.121401     -0.069854     -0.135969
      1.99327      6.21682      9.91603         0.201977      0.059647      0.331736
      2.12489      5.33769     15.18053         0.448052      0.045748      0.869372
      2.09853      4.61914     20.87053         0.144675      0.063232      0.064290
     -0.79751      4.24095      8.68684        -0.146058      0.226312      0.136320
      4.41049      0.23474     10.58364         0.038533     -0.015570     -0.039563
     -0.48237      5.43573     11.59766        -0.082676     -0.059796      0.001615
     -0.55597      3.22492     13.84410         0.057174      0.094177      0.355369
      2.64195      8.70336     15.73666         0.043192     -0.142309      0.626968
     -0.27891      4.49926     16.74458        -0.289237      0.051984      0.161385
     -0.44829      2.57622     18.99618        -0.021953     -0.014973      0.023098
      2.89734      7.84628     20.86708         0.028607      0.025973     -0.000297
     -0.23096      3.57711     21.89656        -0.094497     -0.084910      0.054601
      2.48365      8.28560      7.56644         0.021309     -0.006514     -0.004259
      2.08770      1.67530      8.27870         0.061951     -0.053960     -0.020959
      1.78864      2.89498     11.11503        -0.040819      0.005116     -0.001279
      2.42373      7.24414     12.97359        -0.088850     -0.247878      0.208552
      1.98484      0.67860     13.35274        -0.022373      0.188503      0.409083
      2.00696      1.97504     16.23736        -0.041837      0.080128      0.791577
      2.67858      6.23988     18.17864        -0.092192      0.014981      0.010967
      0.29670      8.99501     18.50879        -0.003782      0.016457     -0.038446
      1.85869      1.09102     21.30491        -0.025656     -0.032096      0.045710
 -----------------------------------------------------------------------------------
    total drift:                                0.019839      0.011558     -0.029919

 magnetization (x)

# of ion       s       p       d       f       tot
--------------------------------------------------
    1        0.002   0.005   0.000   0.000   0.006
    2        0.004   0.005   0.003   0.000   0.012
    3        0.002  -0.111   0.004   0.000  -0.105
    4        0.007   0.006   0.001   0.000   0.014
    5        0.007   0.020   0.001   0.000   0.028
    6        0.004  -0.001   0.003   0.000   0.007
    7        0.006  -0.031   0.005   0.000  -0.020
    8        0.007   0.021   0.003   0.000   0.031
    9        0.008   0.025   0.003   0.000   0.036
   10        0.004  -0.017   0.002   0.000  -0.011
   11        0.005   0.017   0.003   0.000   0.026
   12        0.002  -0.002   0.004   0.000   0.004
   13        0.008  -0.000   0.005   0.000   0.013
   14        0.007   0.020   0.002   0.000   0.029
   15        0.006   0.015   0.003   0.000   0.024
   16        0.010   0.034   0.003   0.000   0.047
   17        0.006   0.024   0.001   0.000   0.032
   18        0.008   0.031   0.002   0.000   0.041
   19        0.005   0.006   0.004   0.000   0.015
   20        0.007  -0.070   0.006   0.000  -0.056
   21        0.007   0.025   0.003   0.000   0.035
   22        0.008   0.022   0.003   0.000   0.033
   23        0.002  -0.031   0.002   0.000  -0.026
   24        0.005   0.010   0.003   0.000   0.019
   25        0.003   0.027   0.004   0.000   0.035
   26        0.009   0.004   0.005   0.000   0.018
   27        0.007   0.017   0.002   0.000   0.025
   28        0.005   0.007   0.002   0.000   0.014
   29        0.013   0.072   0.003   0.000   0.088
   30        0.007   0.029   0.001   0.000   0.038
   31        0.007   0.017   0.002   0.000   0.025
   32        0.003  -0.000   0.002   0.000   0.005
   33        0.008   0.043   0.004   0.000   0.056
   34        0.007   0.019   0.002   0.000   0.028
   35        0.006   0.011   0.002   0.000   0.019
   36        0.001  -0.025   0.003   0.000  -0.021
   37        0.003   0.022   0.003   0.000   0.028
   38        0.001  -0.015   0.002   0.000  -0.012
   39        0.003   0.015   0.003   0.000   0.022
   40        0.004   0.006   0.677   0.000   0.687
   41        0.005   0.008   1.072   0.000   1.086
   42        0.002   0.001   0.153   0.001   0.156
   43        0.030   0.019   4.209   0.000   4.258
   44        0.021   0.023   4.386   0.000   4.430
   45        0.024   0.020   3.681   0.000   3.726
   46        0.019   0.020   4.368   0.001   4.407
   47        0.020   0.023   4.390   0.000   4.433
   48        0.020   0.020   3.620   0.001   3.660
   49        0.018   0.018   4.276   0.001   4.314
   50        0.030   0.023   4.336   0.000   4.389
   51        0.030   0.023   3.576   0.000   3.629
   52       -0.003   0.019  -0.000   0.001   0.017
   53        0.018   0.017   0.003   0.001   0.039
   54        0.023   0.019   0.004   0.002   0.047
   55        0.024   0.014   0.001   0.003   0.042
   56        0.015   0.013   0.003   0.002   0.032
   57        0.022   0.019   0.004   0.002   0.046
   58        0.018   0.013   0.000   0.002   0.034
   59        0.015   0.012   0.002   0.001   0.031
   60        0.018   0.020   0.003   0.002   0.042
--------------------------------------------------
tot          0.594   0.614  38.879   0.019  40.106
```

The whole job in r²SCAN+rVV10+U, with the crystal's run, took 377 minutes on a machine with 16 CPU cores. For each point the relaxation's driver returned the following. Its force is the largest on a free atom, after the crystal's are taken off.

| Point | Energy (eV) | Work added back (eV) | Largest force (eV/Å) | Surface energy (J/m²) | Expected further fall (J/m²) | Electronic cycles |
| --- | --- | --- | --- | --- | --- | --- |
| 1 | −740.4437 | −0.0564 | 1.164 | 1.4351 | 0.0691 | 49 |
| 2 | −740.8393 | −0.0739 | 0.261 | 1.3621 | 0.0077 | 30 |
| 3 | −740.8338 | −0.0899 | 0.440 | 1.3602 | 0.0146 | 20 |
| 4 | −740.8571 | −0.0964 | 0.349 | 1.3549 | 0.0437 | 26 |

At the lowest point, γ = (E_slab + W − N e_crystal)/2A = (−740.8571 + (−0.0964) − 60 × (−12.47704))/(2 × 45.34) = 0.08457 eV/Å², or 1.355 J/m². PET-OMat gave 1.181. The largest force on a held atom is 0.98 eV/Å. The relaxation was stopped before it finished, and a further step is expected to gain 0.044 J/m², so this is an upper bound.

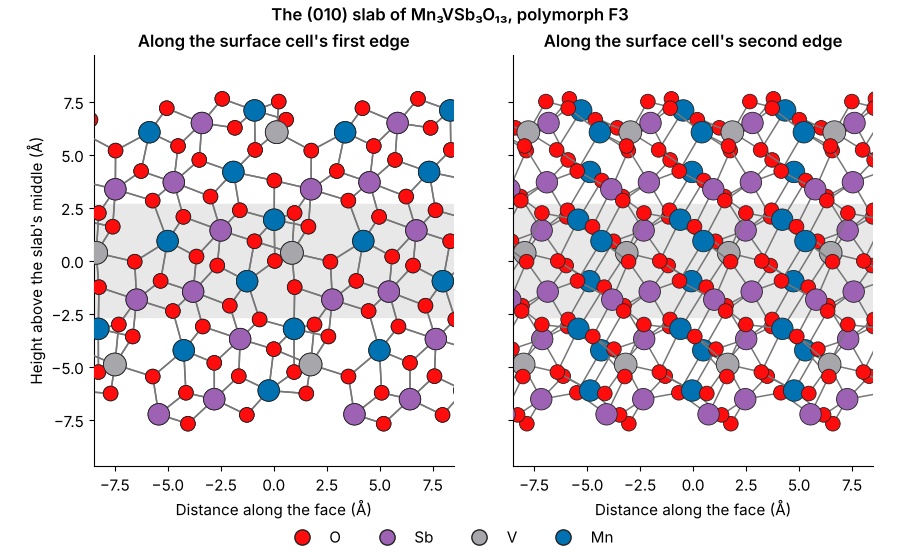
The (010) slab at its lowest point in DFT, seen edge on from two directions, with vacuum above and below. The grey band spans the atoms that were held where the crystal has them.

The crystal has a gap of 1.19 eV, but this slab has none. The vacuum levels of its two sides differ by 1.67 eV, so it is polar, and charge can cross it by an amount that depends on the thickness. PET-OMat has no long-range field and can't test that, so this γ is rough and has no error bar.

Once relaxed it has O and Mn outermost on top and O and Sb below. The atom that moved most is V 42, by 0.62 Å. The atoms are numbered in the order of VASP's output. In the table x and y lie in the face and z is the height above the slab's middle, all in Å. The move is from the atom's place in the crystal, and a positive outward move is away from the middle. Neighbours are counted out to the bonds' cutoffs.

| Atom | x | y | z | Move | Outward | Neighbours in the crystal, as cut and relaxed |
| --- | --- | --- | --- | --- | --- | --- |
| O 1 | 3.039 | 0.434 | −7.691 | 0.297 | +0.157 | 3, 2, 2 |
| O 2 | 2.907 | 3.210 | −7.276 | 0.291 | −0.006 | 3, 2, 2 |
| O 3 | 3.038 | 6.016 | −6.266 | 0.387 | −0.142 | 3, 2, 2 |
| O 4 | 0.652 | 0.339 | −6.231 | 0.322 | +0.118 | 3, 3, 3 |
| O 5 | 0.789 | 2.830 | −5.449 | 0.208 | +0.059 | 3, 3, 3 |
| O 6 | 1.659 | 8.003 | −5.465 | 0.351 | +0.259 | 3, 3, 3 |
| O 7 | 0.531 | 5.442 | −5.255 | 0.104 | +0.083 | 3, 3, 3 |
| O 8 | 3.024 | 1.675 | −4.821 | 0.192 | −0.144 | 3, 3, 3 |
| O 9 | 2.918 | 4.483 | −4.175 | 0.075 | −0.070 | 4, 4, 4 |
| O 10 | 3.400 | 7.058 | −3.577 | 0.055 | +0.021 | 3, 3, 3 |
| O 11 | 0.932 | 1.132 | −3.106 | 0.021 | +0.014 | 3, 3, 3 |
| O 12 | 1.077 | 6.402 | −3.013 | 0.117 | +0.102 | 3, 3, 3 |
| O 13 | 0.350 | 3.812 | −2.774 | 0.037 | −0.007 | 3, 3, 3 |
| O 14 | 1.522 | 8.953 | −2.376 | held |  | 3, 3, 3 |
| O 15 | 2.863 | 2.405 | −2.125 | held |  | 3, 3, 3 |
| O 16 | 3.180 | 5.466 | −1.251 | held |  | 3, 3, 3 |
| O 17 | −1.047 | 8.372 | −0.956 | held |  | 3, 3, 3 |
| O 18 | 0.858 | 1.818 | −0.233 | held |  | 3, 3, 3 |
| O 19 | 1.659 | 7.152 | −0.049 | held |  | 3, 3, 3 |
| O 20 | 0.700 | 4.531 | −0.016 | held |  | 3, 3, 3 |
| O 21 | 3.143 | 0.836 | 0.192 | held |  | 3, 3, 3 |
| O 22 | 3.126 | 3.572 | 0.912 | held |  | 4, 4, 4 |
| O 23 | 3.609 | 6.115 | 1.601 | held |  | 3, 3, 3 |
| O 24 | 1.168 | 0.219 | 2.065 | held |  | 3, 3, 3 |
| O 25 | 1.270 | 5.460 | 2.246 | held |  | 3, 3, 3 |
| O 26 | 0.572 | 2.880 | 2.376 | held |  | 3, 3, 3 |
| O 27 | 1.761 | 7.999 | 2.831 | 0.076 | +0.050 | 3, 3, 3 |
| O 28 | 3.119 | 1.496 | 3.022 | 0.029 | −0.011 | 3, 3, 3 |
| O 29 | 3.496 | 4.510 | 3.778 | 0.165 | −0.128 | 3, 3, 3 |
| O 30 | −0.843 | 7.453 | 4.223 | 0.041 | +0.021 | 3, 3, 3 |
| O 31 | 0.941 | 0.968 | 4.749 | 0.235 | −0.176 | 3, 3, 3 |
| O 32 | 1.858 | 6.250 | 5.190 | 0.088 | +0.082 | 3, 3, 3 |
| O 33 | 0.948 | 3.602 | 5.222 | 0.088 | +0.080 | 3, 3, 3 |
| O 34 | 1.333 | 9.197 | 5.405 | 0.140 | +0.056 | 3, 3, 3 |
| O 35 | 3.138 | 2.647 | 6.263 | 0.293 | +0.193 | 4, 4, 2 |
| O 36 | −1.220 | 5.066 | 6.647 | 0.240 | −0.112 | 3, 2, 2 |
| O 37 | −0.662 | 8.663 | 7.188 | 0.186 | −0.034 | 3, 2, 2 |
| O 38 | 1.235 | 4.715 | 7.501 | 0.323 | +0.098 | 3, 2, 2 |
| O 39 | 0.653 | 2.052 | 7.630 | 0.192 | +0.096 | 3, 2, 2 |
| V 40 | 1.993 | 6.217 | −4.897 | 0.148 | +0.107 | 6, 6, 6 |
| V 41 | 2.125 | 5.338 | 0.367 | held |  | 6, 6, 6 |
| V 42 | 2.099 | 4.619 | 6.057 | 0.618 | +0.533 | 6, 6, 4 |
| Mn 43 | −0.798 | 4.241 | −6.127 | 0.119 | 0.000 | 5, 4, 5 |
| Mn 44 | 4.410 | 0.235 | −4.230 | 0.160 | −0.004 | 5, 5, 5 |
| Mn 45 | −0.482 | 5.436 | −3.216 | 0.049 | −0.010 | 6, 6, 6 |
| Mn 46 | −0.556 | 3.225 | −0.969 | held |  | 5, 5, 5 |
| Mn 47 | 2.642 | 8.703 | 0.923 | held |  | 5, 5, 5 |
| Mn 48 | −0.279 | 4.499 | 1.931 | held |  | 6, 6, 6 |
| Mn 49 | −0.448 | 2.576 | 4.183 | 0.278 | −0.005 | 5, 5, 5 |
| Mn 50 | 2.897 | 7.846 | 6.054 | 0.054 | −0.027 | 5, 4, 4 |
| Mn 51 | −0.231 | 3.577 | 7.083 | 0.185 | −0.005 | 6, 5, 5 |
| Sb 52 | 2.484 | 8.286 | −7.247 | 0.410 | +0.250 | 6, 4, 3 |
| Sb 53 | 2.088 | 1.675 | −6.535 | 0.359 | −0.083 | 6, 5, 5 |
| Sb 54 | 1.789 | 2.895 | −3.698 | 0.044 | −0.035 | 6, 6, 6 |
| Sb 55 | 2.424 | 7.244 | −1.840 | held |  | 6, 6, 6 |
| Sb 56 | 1.985 | 0.679 | −1.461 | held |  | 6, 6, 6 |
| Sb 57 | 2.007 | 1.975 | 1.424 | held |  | 6, 6, 6 |
| Sb 58 | 2.679 | 6.240 | 3.365 | 0.119 | +0.048 | 6, 6, 6 |
| Sb 59 | 0.297 | 8.995 | 3.695 | 0.016 | −0.001 | 6, 6, 6 |
| Sb 60 | 1.859 | 1.091 | 6.491 | 0.391 | −0.090 | 6, 5, 5 |

These are the cut slab's bonds that have an atom within 2 Å of the outermost ones, with the same pairs of atoms after relaxing.

| Bond | Count | Mean and range as cut (Å) | Relaxed (Å) |
| --- | --- | --- | --- |
| Mn–O | 15 | 2.095 (1.85 to 2.28) | 2.096 (1.84 to 2.47) |
| Sb–O | 14 | 2.006 (1.95 to 2.05) | 2.017 (1.89 to 2.53) |
| V–O | 7 | 1.960 (1.68 to 2.10) | 1.957 (1.69 to 2.68) |

No surface stress is taken from this slab, since a held atom is under more than 0.5 eV/Å or has lost a neighbour.

### What the slabs give

| Face | DFT (J/m²) | PET-OMat (J/m²) | Ratio | 2γ in DFT (meV/Å²) |
| --- | --- | --- | --- | --- |
| (001) | 1.104 | 0.998 | 1.11 | 137.8 |
| (011) | 1.197 | 1.148 | 1.04 | 149.4 |
| (010) | 1.355 | 1.181 | 1.15 | 169.1 |

The errors of (001) in J/m² are 0.086 for further relaxation, 0.069 for the thickness and 0.000 for the mesh, which combine as √(0.086² + 0.069² + 0.000²) = 0.110. The mesh's was found on (001), and is taken for every face. The error bars cover further relaxation, the thickness and the mesh. They don't cover any difference between the slab's and the crystal's filling of the orbitals or the functional's own error.

The least work that parts the crystal along (001) is that of making two faces, 2γ = 2.208 J/m², or less once the slab is fully relaxed.

### Result

Of the 3 faces calculated in r²SCAN+rVV10+U, the lowest is (001) at 1.10 ± 0.11 J/m², with O and Mn outermost on top and O and Sb below. Its cut breaks 2 Sb–O bonds and 1 Mn–O bond in each surface cell. Making two such faces takes at most 2γ = 2.21 J/m², or 138 meV/Å². Next come (011) at roughly 1.20 and (010) at roughly 1.35 J/m². PET-OMat gives 1.00, 1.15 and 1.18 for these. The error bars cover further relaxation, the thickness and the mesh. They don't cover any difference between the slab's and the crystal's filling of the orbitals or the functional's own error. In PET-OMat the 12 faces run from 1.00 to 1.42 J/m².

By PET-OMat's energies the equilibrium crystal has the most area on (001) (17% of its area), (1 0 −1) (15%) and (111) (12%), with a mean of 1.11 J/m².

### Limits

The faces are clean, in vacuum and at 0 K, and have the crystal's own composition. A rearrangement that one shake missed, a reconstruction in a larger cell, another termination or adsorbed molecules could lower them. The relaxation of (001) ended with forces of up to 1.09 eV/Å. Its next step was expected to gain 0.086 J/m², and later ones could gain more. The relaxation of (011) ended with forces of up to 0.26 eV/Å. Its next step was expected to gain 0.010 J/m², and later ones could gain more. The relaxation of (010) ended with forces of up to 0.35 eV/Å. Its next step was expected to gain 0.044 J/m², and later ones could gain more. (001) has one DFT point, at PET-OMat's geometry. The two sides of (001) differ, so its energy is their mean. The two sides of (011) differ, so its energy is their mean. The two sides of (010) differ, so its energy is their mean. In the (001) slab 2 moments ended over 0.7 μB from the crystal's. In the (011) slab 4 moments ended over 0.7 μB from the crystal's. In the (010) slab 3 moments ended over 0.7 μB from the crystal's. In PET-OMat an atom moves over 2 Å on (111) and (100), which may be a reaction. DFT didn't check that, and the ranking depends on it. The (010) slab is polar and has lost the crystal's gap, so its γ may change with the thickness, and a real face would probably reconstruct or take up ions. The (011) slab has lost the crystal's gap, so its γ is rough.

